# Simulated properties of Ta3Al5Te12N2, polymorph S3

The nominal charges in Ta3Al5Te12N2 are Ta +5, Al +3, Te -2 and N -3. A structure search gave the polymorphs and their orderings their names. “The learned potential” is the interatomic potential of that search. Our DFT code, like VASP, is a plane-wave DFT code. These logs supplement a report on the compound, whose other calculations supply the inputs that aren't derived here.

S3, an ordered state, as relaxed in r²SCAN+rVV10 with no U, in fractional coordinates:
P1; a 7.880, b 10.703, c 15.836, α 97.3, β 93.6, γ 94.7
Ta 0.761 0.437 0.778
Ta 0.085 0.533 0.894
Ta 0.041 0.402 0.647
Ta 0.263 0.347 0.788
Ta 0.489 0.536 0.893
Ta 0.460 0.411 0.645
Al 0.779 0.784 0.722
Al 0.700 0.236 0.391
Al 0.375 0.830 0.120
Al 0.890 0.086 0.183
Al 0.411 0.899 0.322
Al 0.293 0.787 0.715
Al 0.193 0.217 0.381
Al 0.842 0.821 0.117
Al 0.423 0.096 0.184
Al 0.874 0.890 0.321
Te 0.091 0.683 0.078
Te 0.982 0.369 0.448
Te 0.154 0.114 0.836
Te 0.043 0.927 0.686
Te 0.801 0.693 0.867
Te 0.733 0.247 0.631
Te 0.672 0.007 0.429
Te 0.809 0.013 0.015
Te 0.768 0.568 0.621
Te 0.279 0.372 0.970
Te 0.433 0.662 0.334
Te 0.686 0.264 0.227
Te 0.576 0.656 0.083
Te 0.460 0.366 0.447
Te 0.687 0.205 0.828
Te 0.551 0.930 0.686
Te 0.302 0.739 0.871
Te 0.237 0.203 0.623
Te 0.164 0.979 0.416
Te 0.455 0.026 0.017
Te 0.258 0.596 0.595
Te 0.777 0.410 0.959
Te 0.786 0.657 0.344
Te 0.173 0.242 0.213
N 0.046 0.451 0.773
N 0.399 0.942 0.216
N 0.485 0.469 0.770
N 0.872 0.931 0.214
Ta has 5 or 7 Te/N at 1.98–3.00 Å; Al has 4 Te/N at 1.78–2.87 Å; Te–Te contacts of 2.78–2.93 Å.
By those neighbours, the Ta polyhedra share corners, edges and faces with one another and form chains; the Al polyhedra share corners and edges with one another and form chains. All the bonds between cations and anions together form chains.

A calculation below may use another cell or other axes, or relax the structure again.

## Charges and bonding of Ta3Al5Te12N2 in polymorph S3

It is one ordered structure, in space group P1.

Bader's analysis divides space at the surfaces across which the electron density has no gradient, so that each nucleus has a basin. The basins were found in the density of all electrons, rebuilt from the projector-augmented waves, with the weights of Yu and Trinkle in critic2. The smooth valence density was then added up in them, since a grid can't resolve the cusps at the nuclei.

The cell has 44 atoms, and these vectors in Å, which fix the axes x, y and z and all fractional coordinates: a₁ = (7.8796, 0.0183, -0.0041); a₂ = (-0.9037, 10.6649, 0.0006); a₃ = (-0.9824, -2.0917, 15.6667). The density is that of r²SCAN+rVV10 in VASP at 600 eV, on a 3×2×2 mesh of k-points, and is tabulated on a grid of 144×180×270 points.

```
       N       E                     dE             d eps       ncg     rms          rms(c)
DAV:   1    -0.103629608183E+04   -0.10363E+04   -0.11640E+01  3112   0.113E+01    0.802E+01
DAV:   2    -0.103611788909E+04    0.17819E+00   -0.12401E+00  3672   0.478E+00    0.509E+01
DAV:   3    -0.103635350198E+04   -0.23561E+00   -0.94723E-01  3712   0.386E+00    0.438E+00
DAV:   4    -0.103610387674E+04    0.24963E+00   -0.38960E-01  3536   0.272E+00    0.176E+00
DAV:   5    -0.103610740520E+04   -0.35285E-02   -0.13220E-01  3576   0.117E+00    0.142E+00
DAV:   6    -0.103610828949E+04   -0.88429E-03   -0.32996E-02  4096   0.470E-01    0.129E+00
DAV:   7    -0.103610761750E+04    0.67198E-03   -0.37210E-03  4280   0.221E-01    0.586E-01
DAV:   8    -0.103610755445E+04    0.63049E-04   -0.21292E-03  3456   0.141E-01    0.159E-01
DAV:   9    -0.103610759993E+04   -0.45477E-04   -0.10887E-03  3664   0.106E-01    0.125E-01
DAV:  10    -0.103610760537E+04   -0.54365E-05   -0.25058E-04  3976   0.412E-02    0.134E-01
DAV:  11    -0.103610760264E+04    0.27289E-05   -0.11771E-05  2112   0.135E-02
   1 F= -.10361076E+04 E0= -.10361076E+04  d E =-.622516E-04
```

This is critic2's table, with the atoms in order of atomic number. Volumes are in bohr³, each of 0.14818 Å³. The last column has the valence electrons in each basin, and the columns cp, ncp and mult, which label the sites, aren't used. Nor are Pop and Lap, the sums of the whole density and its Laplacian, which the cusps spoil.

```
* Integrated atomic properties
# Integrable properties 1 to 4
# Id   cp   ncp   Name  Z   mult     Volume            Pop             Lap          electrons
  1    1    1      N    7   --   8.99904446E+01  8.62176345E+00  3.36330896E-01  6.60933391E+00
  2    2    2      N    7   --   1.55280692E+02  9.36400051E+00 -4.41747931E-01  7.33220810E+00
  3    3    3      N    7   --   8.62270235E+01  8.61124625E+00  9.08238911E-01  6.59814372E+00
  4    4    4      N    7   --   1.57066234E+02  9.36324721E+00 -2.08867887E-01  7.32699315E+00
  5    5    5      Al   13  --   5.93799720E+01  1.11815593E+01  9.25951948E-02  1.07281497E+00
  6    6    6      Al   13  --   5.43342736E+01  1.08942466E+01  2.91525368E-01  1.05596575E+00
  7    7    7      Al   13  --   4.84623841E+01  1.07428049E+01  8.71942427E-02  8.97982624E-01
  8    8    8      Al   13  --   4.70013524E+01  1.06986597E+01  5.19180074E-02  8.81138899E-01
  9    9    9      Al   13  --   4.57689634E+01  1.09290800E+01 -3.31810366E-01  8.70368856E-01
  10   10   10     Al   13  --   5.56713314E+01  1.11229777E+01  3.63073640E-01  1.06156476E+00
  11   11   11     Al   13  --   6.00892049E+01  1.13558055E+01 -3.87952696E-01  1.10571919E+00
  12   12   12     Al   13  --   4.73407915E+01  1.07972081E+01  6.23377456E-01  8.88905989E-01
  13   13   13     Al   13  --   4.60423664E+01  1.07903087E+01  5.95292720E-02  8.77570352E-01
  14   14   14     Al   13  --   4.69520188E+01  1.07950182E+01  2.43690455E-01  8.74686471E-01
  15   15   15     Te   52  --   3.50933028E+02  7.99412493E+01 -8.25731406E-01  7.23472937E+00
  16   16   16     Te   52  --   2.99686798E+02  5.16406444E+01  3.14489319E-01  7.18757610E+00
  17   17   17     Te   52  --   2.77268145E+02  5.05760905E+01  1.00539440E+00  6.32264784E+00
  18   18   18     Te   52  --   3.07253810E+02  5.23089908E+01  2.50097145E-01  6.89423857E+00
  19   19   19     Te   52  --   2.55477400E+02  5.14420389E+01  8.78792086E-02  6.92139876E+00
  20   20   20     Te   52  --   2.34451849E+02  5.07550481E+01 -2.01819310E-01  6.55258813E+00
  21   21   21     Te   52  --   3.25700725E+02  5.21561052E+01  2.38474288E-01  7.34263248E+00
  22   22   22     Te   52  --   3.11207234E+02  5.10797994E+01 -2.26494900E-01  6.70018833E+00
  23   23   23     Te   52  --   2.70721182E+02  5.14029901E+01 -6.37388516E-01  6.88615071E+00
  24   24   24     Te   52  --   2.78194972E+02  5.45468416E+01 -2.02623314E-01  6.57858933E+00
  25   25   25     Te   52  --   3.69079812E+02  5.16075072E+01 -3.92211259E-01  6.62516478E+00
  26   26   26     Te   52  --   3.49344370E+02  5.16799076E+01 -5.15531919E-01  7.33162541E+00
  27   27   27     Te   52  --   3.11058100E+02  5.48329550E+01  1.63145875E-01  7.22003288E+00
  28   28   28     Te   52  --   2.84704721E+02  5.18660287E+01 -4.89816171E-01  7.18614999E+00
  29   29   29     Te   52  --   2.44142117E+02  5.07681896E+01  1.57456566E-01  6.19076822E+00
  30   30   30     Te   52  --   3.42199875E+02  5.14604056E+01 -3.61927907E-01  7.16807849E+00
  31   31   31     Te   52  --   2.66264476E+02  5.14823565E+01 -5.76970950E-01  6.90263518E+00
  32   32   32     Te   52  --   2.39361175E+02  5.08482027E+01 -4.14739651E-01  6.58499304E+00
  33   33   33     Te   52  --   3.47188796E+02  5.16376931E+01  2.06210149E-02  7.32166468E+00
  34   34   34     Te   52  --   2.94854175E+02  5.09022628E+01 -1.61728213E-01  6.66829780E+00
  35   35   35     Te   52  --   2.95822584E+02  5.13641105E+01 -4.22433994E-01  6.88565183E+00
  36   36   36     Te   52  --   2.61738709E+02  5.82687140E+01  1.41474913E+00  6.43658420E+00
  37   37   37     Te   52  --   3.76717583E+02  5.21399846E+01  1.68847064E+00  6.62609903E+00
  38   38   38     Te   52  --   3.74320421E+02  5.16178613E+01  2.79927425E-01  7.32782453E+00
  39   39   39     Ta   73  --   9.43955793E+01  6.88187487E+01 -1.23681627E+00  1.14948644E+01
  40   40   40     Ta   73  --   1.06251568E+02  7.16169622E+01  7.94595325E-01  1.15917450E+01
  41   41   41     Ta   73  --   1.05665177E+02  6.90633383E+01 -7.80996128E-01  1.15701152E+01
  42   42   42     Ta   73  --   1.04382107E+02  6.83062697E+01  3.79730366E-01  1.16334795E+01
  43   43   43     Ta   73  --   1.04625114E+02  6.81367515E+01 -1.04199415E+00  1.16024448E+01
  44   44   44     Ta   73  --   1.03413799E+02  7.20153511E+01  7.09879582E-03  1.15576440E+01
------------------------------------------------------------------------------------------------
  Sum                            8.88603245E+03  1.83955132E+03  3.92427011E-11  2.71999999E+02
```

critic2 took 27.0 s, reading the grids included, with 16 threads (AMD EPYC).

The basins hold 272.000 of the cell's 272 valence electrons, and fill 1316.77 of its 1316.77 Å³. An atom's charge is the valence count that the calculation gives it, less the electrons N in its basin. Its radius is that of a sphere of the basin's volume.

| Site | Atoms | Fractional position | Valence | N | Charge (e) | Volume (Å³) | Radius (Å) |
| --- | --- | --- | --- | --- | --- | --- | --- |
| Ta1 | 1 | 0.761 0.437 0.778 | 13 | 11.495 | +1.505 | 13.99 | 1.49 |
| Ta2 | 1 | 0.085 0.533 0.894 | 13 | 11.592 | +1.408 | 15.74 | 1.55 |
| Ta3 | 1 | 0.041 0.402 0.647 | 13 | 11.570 | +1.430 | 15.66 | 1.55 |
| Ta4 | 1 | 0.263 0.347 0.788 | 13 | 11.633 | +1.367 | 15.47 | 1.55 |
| Ta5 | 1 | 0.489 0.536 0.893 | 13 | 11.602 | +1.398 | 15.50 | 1.55 |
| Ta6 | 1 | 0.460 0.411 0.645 | 13 | 11.558 | +1.442 | 15.32 | 1.54 |
| Al1 | 1 | 0.779 0.784 0.722 | 3 | 1.073 | +1.927 | 8.80 | 1.28 |
| Al2 | 1 | 0.700 0.236 0.391 | 3 | 1.056 | +1.944 | 8.05 | 1.24 |
| Al3 | 1 | 0.375 0.830 0.120 | 3 | 0.898 | +2.102 | 7.18 | 1.20 |
| Al4 | 1 | 0.890 0.086 0.183 | 3 | 0.881 | +2.119 | 6.96 | 1.18 |
| Al5 | 1 | 0.411 0.899 0.322 | 3 | 0.870 | +2.130 | 6.78 | 1.17 |
| Al6 | 1 | 0.293 0.787 0.715 | 3 | 1.062 | +1.938 | 8.25 | 1.25 |
| Al7 | 1 | 0.193 0.217 0.381 | 3 | 1.106 | +1.894 | 8.90 | 1.29 |
| Al8 | 1 | 0.842 0.821 0.117 | 3 | 0.889 | +2.111 | 7.02 | 1.19 |
| Al9 | 1 | 0.423 0.096 0.184 | 3 | 0.878 | +2.122 | 6.82 | 1.18 |
| Al10 | 1 | 0.874 0.890 0.321 | 3 | 0.875 | +2.125 | 6.96 | 1.18 |
| Te1 | 1 | 0.091 0.683 0.078 | 6 | 7.235 | -1.235 | 52.00 | 2.32 |
| Te2 | 1 | 0.982 0.369 0.448 | 6 | 7.188 | -1.188 | 44.41 | 2.20 |
| Te3 | 1 | 0.154 0.114 0.836 | 6 | 6.323 | -0.323 | 41.09 | 2.14 |
| Te4 | 1 | 0.043 0.927 0.686 | 6 | 6.894 | -0.894 | 45.53 | 2.22 |
| Te5 | 1 | 0.801 0.693 0.867 | 6 | 6.921 | -0.921 | 37.86 | 2.08 |
| Te6 | 1 | 0.733 0.247 0.631 | 6 | 6.553 | -0.553 | 34.74 | 2.02 |
| Te7 | 1 | 0.672 0.007 0.429 | 6 | 7.343 | -1.343 | 48.26 | 2.26 |
| Te8 | 1 | 0.809 0.013 0.015 | 6 | 6.700 | -0.700 | 46.12 | 2.22 |
| Te9 | 1 | 0.768 0.568 0.621 | 6 | 6.886 | -0.886 | 40.12 | 2.12 |
| Te10 | 1 | 0.279 0.372 0.970 | 6 | 6.579 | -0.579 | 41.22 | 2.14 |
| Te11 | 1 | 0.433 0.662 0.334 | 6 | 6.625 | -0.625 | 54.69 | 2.35 |
| Te12 | 1 | 0.686 0.264 0.227 | 6 | 7.332 | -1.332 | 51.77 | 2.31 |
| Te13 | 1 | 0.576 0.656 0.083 | 6 | 7.220 | -1.220 | 46.09 | 2.22 |
| Te14 | 1 | 0.460 0.366 0.447 | 6 | 7.186 | -1.186 | 42.19 | 2.16 |
| Te15 | 1 | 0.687 0.205 0.828 | 6 | 6.191 | -0.191 | 36.18 | 2.05 |
| Te16 | 1 | 0.551 0.930 0.686 | 6 | 7.168 | -1.168 | 50.71 | 2.30 |
| Te17 | 1 | 0.302 0.739 0.871 | 6 | 6.903 | -0.903 | 39.46 | 2.11 |
| Te18 | 1 | 0.237 0.203 0.624 | 6 | 6.585 | -0.585 | 35.47 | 2.04 |
| Te19 | 1 | 0.164 0.979 0.416 | 6 | 7.322 | -1.322 | 51.45 | 2.31 |
| Te20 | 1 | 0.455 0.026 0.017 | 6 | 6.668 | -0.668 | 43.69 | 2.18 |
| Te21 | 1 | 0.258 0.596 0.595 | 6 | 6.886 | -0.886 | 43.84 | 2.19 |
| Te22 | 1 | 0.777 0.410 0.959 | 6 | 6.437 | -0.437 | 38.79 | 2.10 |
| Te23 | 1 | 0.786 0.657 0.344 | 6 | 6.626 | -0.626 | 55.82 | 2.37 |
| Te24 | 1 | 0.173 0.242 0.213 | 6 | 7.328 | -1.328 | 55.47 | 2.37 |
| N1 | 1 | 0.046 0.451 0.773 | 5 | 6.609 | -1.609 | 13.34 | 1.47 |
| N2 | 1 | 0.399 0.942 0.216 | 5 | 7.332 | -2.332 | 23.01 | 1.76 |
| N3 | 1 | 0.484 0.469 0.770 | 5 | 6.598 | -1.598 | 12.78 | 1.45 |
| N4 | 1 | 0.872 0.931 0.214 | 5 | 7.327 | -2.327 | 23.27 | 1.77 |

For an error bar the charges were found again in r²SCAN with lighter settings: 500 eV, a 2×2×1 mesh, a grid of 120×150×240 points and no rVV10.

```
* Integrated atomic properties
# Integrable properties 1 to 4
# Id   cp   ncp   Name  Z   mult     Volume            Pop             Lap          electrons
  1    1    1      N    7   --   9.00653856E+01  8.59749615E+00  9.73827061E-01  6.60724427E+00
  2    2    2      N    7   --   1.55396848E+02  9.38560511E+00 -1.64271003E-01  7.32731761E+00
  3    3    3      N    7   --   8.62986865E+01  8.61180630E+00  6.89224512E-01  6.59662706E+00
  4    4    4      N    7   --   1.57268147E+02  9.33738209E+00 -9.59095051E-01  7.32207374E+00
  5    5    5      Al   13  --   5.90816029E+01  1.08443965E+01 -1.16945024E-01  1.07012050E+00
  6    6    6      Al   13  --   5.41668926E+01  1.09446741E+01 -5.72066574E-01  1.05059580E+00
  7    7    7      Al   13  --   4.81942098E+01  1.08005076E+01 -4.82703777E-02  8.94319906E-01
  8    8    8      Al   13  --   4.67024043E+01  1.15345424E+01  1.06101142E-01  8.77510173E-01
  9    9    9      Al   13  --   4.59561518E+01  1.08095387E+01  1.15303849E+00  8.71672867E-01
  10   10   10     Al   13  --   5.57634674E+01  1.10822238E+01 -5.84214983E-02  1.06025889E+00
  11   11   11     Al   13  --   6.00932063E+01  1.08545252E+01 -2.66048038E-01  1.10343037E+00
  12   12   12     Al   13  --   4.70428431E+01  1.15417545E+01  1.82735312E-02  8.85051191E-01
  13   13   13     Al   13  --   4.57344861E+01  1.07628843E+01 -2.41717571E-01  8.73438378E-01
  14   14   14     Al   13  --   4.71623993E+01  1.08001824E+01  1.63183093E-01  8.76312744E-01
  15   15   15     Te   52  --   3.51059630E+02  5.13425852E+01 -9.21254423E-01  7.23954268E+00
  16   16   16     Te   52  --   2.99898440E+02  5.13788501E+01 -9.24466331E-02  7.19572275E+00
  17   17   17     Te   52  --   2.76853107E+02  5.06192095E+01 -1.12621815E+00  6.31908888E+00
  18   18   18     Te   52  --   3.06777855E+02  5.20299332E+01  1.52144188E-01  6.89821074E+00
  19   19   19     Te   52  --   2.55875106E+02  6.14446553E+01 -3.84406757E-01  6.92191347E+00
  20   20   20     Te   52  --   2.34303338E+02  5.14430971E+01  6.30116534E-02  6.54577993E+00
  21   21   21     Te   52  --   3.25682294E+02  5.29020528E+01  1.58656571E-01  7.34404337E+00
  22   22   22     Te   52  --   3.11936910E+02  5.20455100E+01  4.81639169E-01  6.70378757E+00
  23   23   23     Te   52  --   2.70881312E+02  6.15846986E+01  1.92071716E+00  6.88867653E+00
  24   24   24     Te   52  --   2.78400439E+02  5.08425966E+01  1.49261311E+00  6.58403119E+00
  25   25   25     Te   52  --   3.68712798E+02  5.16606456E+01  2.06183907E-01  6.62129219E+00
  26   26   26     Te   52  --   3.49700131E+02  5.10909152E+01  3.60340063E-01  7.33556486E+00
  27   27   27     Te   52  --   3.11691283E+02  5.16775612E+01  2.04991003E-01  7.22825651E+00
  28   28   28     Te   52  --   2.84907389E+02  5.26149860E+01 -6.72576701E-01  7.19233783E+00
  29   29   29     Te   52  --   2.44077324E+02  5.03941663E+01  2.01363282E-01  6.18896259E+00
  30   30   30     Te   52  --   3.41578996E+02  5.11253024E+01 -4.14051010E-01  7.17063154E+00
  31   31   31     Te   52  --   2.66435275E+02  5.19788133E+01  1.24517324E+00  6.90005126E+00
  32   32   32     Te   52  --   2.39451541E+02  5.01391920E+01  1.09157045E-01  6.58430967E+00
  33   33   33     Te   52  --   3.46929155E+02  5.23711174E+01 -8.53449718E-04  7.32266516E+00
  34   34   34     Te   52  --   2.95457555E+02  5.14670999E+01 -4.92815187E-01  6.67186003E+00
  35   35   35     Te   52  --   2.95499021E+02  5.14006039E+01 -2.70763956E-01  6.87936847E+00
  36   36   36     Te   52  --   2.61703804E+02  5.06045220E+01  3.91188523E-01  6.43897472E+00
  37   37   37     Te   52  --   3.76108919E+02  5.03910840E+01 -1.95262457E+00  6.62306779E+00
  38   38   38     Te   52  --   3.74512555E+02  5.19866534E+01  6.54033449E-01  7.33032529E+00
  39   39   39     Ta   73  --   9.47699269E+01  6.54202922E+01  1.30995083E+00  1.15051487E+01
  40   40   40     Ta   73  --   1.06066258E+02  7.01636697E+01 -1.02440755E+00  1.15922652E+01
  41   41   41     Ta   73  --   1.05442067E+02  6.97847720E+01 -1.06824197E+00  1.15649616E+01
  42   42   42     Ta   73  --   1.04724002E+02  7.18447692E+01 -1.26564240E+00  1.16389863E+01
  43   43   43     Ta   73  --   1.04469741E+02  6.57779554E+01 -4.45296730E-02  1.16017283E+01
  44   44   44     Ta   73  --   1.03199550E+02  6.84354269E+01  1.02856534E-01  1.15524703E+01
------------------------------------------------------------------------------------------------
  Sum                            8.88603245E+03  1.81187026E+03 -2.00330308E-11  2.71999999E+02
```

critic2 took 15.9 s, reading the grids included, with 16 threads (AMD EPYC).

Then they were found with those settings in the hybrid HSE06.

```
       N       E                     dE             d eps       ncg     rms          rms(c)
DAV:   1    -0.293565252453E+03   -0.29357E+03   -0.89796E+00  1360   0.102E+01    0.197E+02
DAV:   2    -0.293717024117E+03   -0.15177E+00   -0.16823E+00  2312   0.366E+00    0.262E+02
DAV:   3    -0.293694625433E+03    0.22399E-01   -0.12089E-01  2024   0.107E+00    0.227E+02
DAV:   4    -0.293693800914E+03    0.82452E-03   -0.42822E-02  1848   0.540E-01    0.181E+02
DAV:   5    -0.293695778793E+03   -0.19779E-02   -0.11846E-02  1936   0.315E-01    0.145E+02
DAV:   6    -0.293697212161E+03   -0.14334E-02   -0.43645E-03  1448   0.204E-01    0.114E+02
DAV:   7    -0.293698651537E+03   -0.14394E-02   -0.17415E-03   960   0.153E-01    0.898E+01
DAV:   8    -0.293699777026E+03   -0.11255E-02   -0.14873E-03   960   0.166E-01    0.718E+01
DAV:   9    -0.293700598663E+03   -0.82164E-03   -0.12793E-03   912   0.148E-01    0.572E+01
DAV:  10    -0.293701161539E+03   -0.56288E-03   -0.83516E-04   808   0.148E-01    0.441E+01
DAV:  11    -0.293701562346E+03   -0.40081E-03   -0.10034E-03   816   0.140E-01    0.358E+01
DAV:  12    -0.293701850438E+03   -0.28809E-03   -0.62785E-04   784   0.132E-01    0.280E+01
DAV:  13    -0.293702051900E+03   -0.20146E-03   -0.55345E-04   776   0.124E-01    0.224E+01
DAV:  14    -0.293702220953E+03   -0.16905E-03   -0.67637E-04   768   0.118E-01
   1 F= -.29370222E+03 E0= -.29370222E+03  d E =-.846109E-12
```

```
* Integrated atomic properties
# Integrable properties 1 to 4
# Id   cp   ncp   Name  Z   mult     Volume            Pop             Lap          electrons
  1    1    1      N    7   --   9.01841190E+01  8.61923134E+00  9.91951091E-01  6.62928774E+00
  2    2    2      N    7   --   1.54930326E+02  9.37665044E+00 -1.51452336E-01  7.31981274E+00
  3    3    3      N    7   --   8.65221961E+01  8.63504745E+00  6.69493394E-01  6.62016343E+00
  4    4    4      N    7   --   1.56774640E+02  9.32744285E+00 -9.18426736E-01  7.31395366E+00
  5    5    5      Al   13  --   6.02198029E+01  1.08680324E+01 -2.44378729E-01  1.09342142E+00
  6    6    6      Al   13  --   5.53119004E+01  1.09704952E+01 -5.78668011E-01  1.07583906E+00
  7    7    7      Al   13  --   4.89179218E+01  1.08181649E+01 -2.96942630E-02  9.11483830E-01
  8    8    8      Al   13  --   4.75031673E+01  1.15534021E+01  3.10719242E-02  8.95783835E-01
  9    9    9      Al   13  --   4.69254034E+01  1.08312995E+01  1.20918156E+00  8.92732490E-01
  10   10   10     Al   13  --   5.69482822E+01  1.11078994E+01 -4.52252683E-03  1.08551519E+00
  11   11   11     Al   13  --   6.10084567E+01  1.08759818E+01 -3.27789359E-01  1.12445382E+00
  12   12   12     Al   13  --   4.78908715E+01  1.15614563E+01 -1.46430049E-02  9.04159367E-01
  13   13   13     Al   13  --   4.65709366E+01  1.07823741E+01 -2.76318072E-01  8.92389086E-01
  14   14   14     Al   13  --   4.81167669E+01  1.08215202E+01  1.48709593E-01  8.96918371E-01
  15   15   15     Te   52  --   3.50139884E+02  5.13317061E+01 -8.36829634E-01  7.22881619E+00
  16   16   16     Te   52  --   2.98999669E+02  5.13667843E+01 -1.36369378E-01  7.18323584E+00
  17   17   17     Te   52  --   2.76408679E+02  5.06103350E+01 -1.10282887E+00  6.31083141E+00
  18   18   18     Te   52  --   3.06314528E+02  5.20212647E+01  2.41269701E-01  6.89036278E+00
  19   19   19     Te   52  --   2.54691255E+02  6.14273975E+01 -3.99614566E-01  6.90532489E+00
  20   20   20     Te   52  --   2.33734532E+02  5.14386290E+01  1.55995029E-01  6.54141819E+00
  21   21   21     Te   52  --   3.24949009E+02  5.28867481E+01  1.89541860E-01  7.32782541E+00
  22   22   22     Te   52  --   3.11479756E+02  5.20318024E+01  5.41188110E-01  6.69056351E+00
  23   23   23     Te   52  --   2.69660883E+02  6.15670854E+01  2.22381488E+00  6.87167017E+00
  24   24   24     Te   52  --   2.77719903E+02  5.08372342E+01  1.52337342E+00  6.57929053E+00
  25   25   25     Te   52  --   3.69553000E+02  5.16716868E+01  1.77621575E-01  6.63146530E+00
  26   26   26     Te   52  --   3.49050633E+02  5.10741461E+01  3.95947423E-01  7.31859123E+00
  27   27   27     Te   52  --   3.10615289E+02  5.16619708E+01  2.27347424E-01  7.21269038E+00
  28   28   28     Te   52  --   2.84186012E+02  5.26035025E+01 -6.95888958E-01  7.18045754E+00
  29   29   29     Te   52  --   2.43290563E+02  5.03817843E+01  1.49101685E-01  6.17690445E+00
  30   30   30     Te   52  --   3.41543157E+02  5.11205195E+01 -4.27591279E-01  7.16668134E+00
  31   31   31     Te   52  --   2.65439199E+02  5.19686194E+01  1.07252747E+00  6.89048801E+00
  32   32   32     Te   52  --   2.38431082E+02  5.01271325E+01  1.50820882E-01  6.57237291E+00
  33   33   33     Te   52  --   3.46156353E+02  5.23578992E+01 -7.46041346E-02  7.30856651E+00
  34   34   34     Te   52  --   2.94924533E+02  5.14544070E+01 -4.89507461E-01  6.65956530E+00
  35   35   35     Te   52  --   2.94410355E+02  5.13898715E+01 -3.47529524E-01  6.86926352E+00
  36   36   36     Te   52  --   2.61218445E+02  5.06012250E+01  3.37134448E-01  6.43624426E+00
  37   37   37     Te   52  --   3.77092613E+02  5.04012541E+01 -1.96422380E+00  6.63234986E+00
  38   38   38     Te   52  --   3.74038695E+02  5.19712790E+01  6.87492902E-01  7.31497054E+00
  39   39   39     Ta   73  --   9.54879290E+01  6.54237190E+01  1.13016286E+00  1.15086543E+01
  40   40   40     Ta   73  --   1.07139074E+02  7.01621276E+01 -9.48126748E-01  1.15902194E+01
  41   41   41     Ta   73  --   1.06493291E+02  6.97803300E+01 -1.06105253E+00  1.15603280E+01
  42   42   42     Ta   73  --   1.05285203E+02  7.18444706E+01 -1.30767965E+00  1.16377684E+01
  43   43   43     Ta   73  --   1.05512900E+02  6.57760565E+01 -3.45844247E-02  1.15995398E+01
  44   44   44     Ta   73  --   1.04241239E+02  6.84304189E+01  1.18576754E-01  1.15476248E+01
------------------------------------------------------------------------------------------------
  Sum                            8.88603245E+03  1.81187040E+03 -3.53129193E-11  2.71999999E+02
```

The error bar is the root of the sum of the squares of the two changes in each element's mean. It covers the settings and the choice between these two functionals, and not the choice of how to divide space.

| Element | First run (e) | Lighter settings (e) | HSE06 (e) | ± |
| --- | --- | --- | --- | --- |
| Ta | +1.425 | +1.424 | +1.426 | 0.002 |
| Al | +2.041 | +2.044 | +2.023 | 0.021 |
| Te | -0.879 | -0.880 | -0.871 | 0.010 |
| N | -1.967 | -1.963 | -1.971 | 0.008 |

Hirshfeld's rule divides space otherwise. It shares the density at each point among the atoms in proportion to their free, neutral densities, and usually gives smaller charges. Here it was applied to the smooth valence density of the first run.

```
* Integrated atomic properties
# Integrable properties 1 to 4
# Id   cp   ncp   Name  Z   mult     Volume            Pop             Lap          electrons
  1    1    1      N    7   --   5.23176932E+01  7.32472626E+00 -1.78606429E+00  5.29261206E+00
  2    2    2      N    7   --   6.60625196E+01  7.49029558E+00 -2.32297890E+00  5.42654569E+00
  3    3    3      N    7   --   5.18509042E+01  7.32918962E+00 -1.75503634E+00  5.29616641E+00
  4    4    4      N    7   --   6.65640959E+01  7.49331644E+00 -2.32956552E+00  5.42611398E+00
  5    5    5      Al   13  --   1.74161243E+02  1.29857359E+01  1.45140128E+00  2.82268617E+00
  6    6    6      Al   13  --   1.53474623E+02  1.27240854E+01  1.42506993E+00  2.83008816E+00
  7    7    7      Al   13  --   1.57786089E+02  1.26377917E+01  1.80537353E+00  2.76589347E+00
  8    8    8      Al   13  --   1.58327265E+02  1.26142446E+01  1.76392118E+00  2.76959085E+00
  9    9    9      Al   13  --   1.61493492E+02  1.28689011E+01  1.82797283E+00  2.78130563E+00
  10   10   10     Al   13  --   1.65223567E+02  1.29429386E+01  1.47849129E+00  2.82523111E+00
  11   11   11     Al   13  --   1.60511378E+02  1.31107054E+01  1.37719982E+00  2.81008365E+00
  12   12   12     Al   13  --   1.59197150E+02  1.27114681E+01  1.82758012E+00  2.77441213E+00
  13   13   13     Al   13  --   1.55295923E+02  1.27240579E+01  1.77290421E+00  2.78299917E+00
  14   14   14     Al   13  --   1.66168391E+02  1.27209410E+01  1.82203464E+00  2.77280810E+00
  15   15   15     Te   52  --   2.70694782E+02  7.88266618E+01 -9.26920586E-01  6.15473992E+00
  16   16   16     Te   52  --   2.40642622E+02  5.05588871E+01 -8.33313782E-01  6.14106508E+00
  17   17   17     Te   52  --   2.55388009E+02  5.03144177E+01 -2.40289115E-01  6.07874949E+00
  18   18   18     Te   52  --   2.55893741E+02  5.14192894E+01 -6.83767513E-01  6.03103461E+00
  19   19   19     Te   52  --   2.11547978E+02  5.05368337E+01 -6.74447294E-01  6.06457200E+00
  20   20   20     Te   52  --   2.12394217E+02  5.02077368E+01 -3.84902417E-01  6.04775523E+00
  21   21   21     Te   52  --   2.57289808E+02  5.08809908E+01 -9.85851753E-01  6.10594974E+00
  22   22   22     Te   52  --   2.67397244E+02  5.03515101E+01 -5.90928206E-01  5.99357308E+00
  23   23   23     Te   52  --   2.28927994E+02  5.05170666E+01 -6.50405828E-01  6.04706427E+00
  24   24   24     Te   52  --   2.54270363E+02  5.39785196E+01 -3.26407308E-01  6.05791170E+00
  25   25   25     Te   52  --   3.20683546E+02  5.10557046E+01 -4.56596810E-01  6.08927900E+00
  26   26   26     Te   52  --   2.79988576E+02  5.03914109E+01 -9.70032059E-01  6.08139058E+00
  27   27   27     Te   52  --   2.50446166E+02  5.37231679E+01 -8.58580824E-01  6.14622111E+00
  28   28   28     Te   52  --   2.28444604E+02  5.07822261E+01 -8.37619429E-01  6.13782132E+00
  29   29   29     Te   52  --   2.34241952E+02  5.05436323E+01 -1.71748545E-01  5.98762317E+00
  30   30   30     Te   52  --   2.70682283E+02  5.04273658E+01 -7.71726952E-01  6.16456780E+00
  31   31   31     Te   52  --   2.21724641E+02  5.06208812E+01 -6.39408177E-01  6.09052638E+00
  32   32   32     Te   52  --   2.17103919E+02  5.02750826E+01 -3.24602641E-01  6.06354710E+00
  33   33   33     Te   52  --   2.67864728E+02  5.03785765E+01 -9.94976720E-01  6.09868074E+00
  34   34   34     Te   52  --   2.54965374E+02  5.02061003E+01 -5.66715917E-01  5.99289396E+00
  35   35   35     Te   52  --   2.52073311E+02  5.05065544E+01 -6.23857660E-01  6.07299583E+00
  36   36   36     Te   52  --   2.43205197E+02  5.77772850E+01 -3.35183624E-01  5.98017193E+00
  37   37   37     Te   52  --   3.23791108E+02  5.15929582E+01 -4.58299595E-01  6.09423771E+00
  38   38   38     Te   52  --   2.93771553E+02  5.03406673E+01 -9.80483728E-01  6.08715800E+00
  39   39   39     Ta   73  --   1.39672086E+02  7.01505378E+01  1.27713290E+00  1.27664601E+01
  40   40   40     Ta   73  --   1.61027188E+02  7.28869707E+01  1.11053286E+00  1.28043771E+01
  41   41   41     Ta   73  --   1.58801184E+02  7.03545402E+01  1.10902075E+00  1.28005307E+01
  42   42   42     Ta   73  --   1.52022023E+02  6.95243064E+01  1.23593884E+00  1.28119081E+01
  43   43   43     Ta   73  --   1.56503943E+02  6.94162255E+01  1.11061183E+00  1.28233156E+01
  44   44   44     Ta   73  --   1.56137979E+02  7.33268199E+01  1.08552555E+00  1.28073415E+01
------------------------------------------------------------------------------------------------
  Sum                            8.88603245E+03  1.83955132E+03  1.79403803E-09  2.71999999E+02
```

critic2 took 23.4 s, reading the grids included, with 16 threads (AMD EPYC).

| Element | Valence | Mean N | Hirshfeld charge (e) | Bader charge (e) |
| --- | --- | --- | --- | --- |
| Ta | 13 | 12.802 | +0.198 | +1.425 |
| Al | 3 | 2.794 | +0.206 | +2.041 |
| Te | 6 | 6.075 | -0.075 | -0.879 |
| N | 5 | 5.360 | -0.360 | -1.967 |

The nominal charges are oxidation states that were assumed with the composition, and not calculated, so they need not be this structure's. Against them the mean Bader charges are Ta +1.42 for +5 (28%), Al +2.04 for +3 (68%), Te -0.88 for -2 (44%) and N -1.97 for -3 (66%).

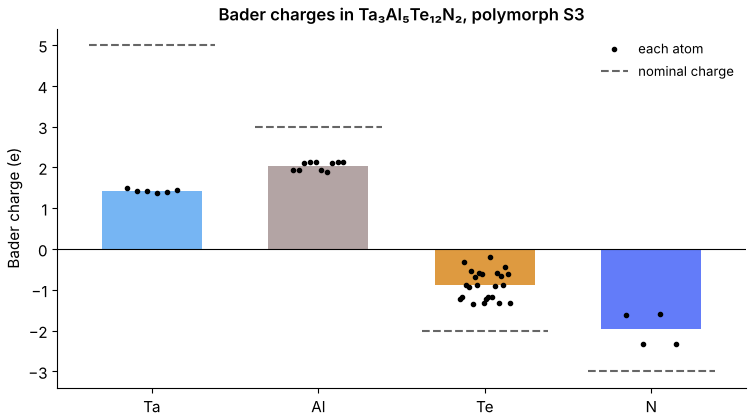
The Bader charge of each atom (dots) and each element's mean (bars), with the assumed nominal charges (dashed).

Neighbours are pairs with no third atom in the sphere that they span, and within 1.2 times either atom's nearest distance, with each distance scaled by the two covalent radii. A contact with under a fifth of the density of the densest one between the same elements is left out, as is one whose line dips twice. Along each pair's straight line the density of all electrons was interpolated, and its least value found. That lies close to the bond critical point of an unbent bond. It is low where closed shells touch, and higher where electrons are shared. Its place divides the distance into two radii.

| Pair | Distance (Å) | In the cell | Least density (e/Å³) | First radius (Å) | Second radius (Å) |
| --- | --- | --- | --- | --- | --- |
| Ta2–N1 | 1.984 | 1 | 0.954 | 1.05 | 0.93 |
| Ta5–N3 | 1.989 | 1 | 0.936 | 1.05 | 0.93 |
| Ta6–N3 | 1.989 | 1 | 0.935 | 1.05 | 0.93 |
| Ta3–N1 | 2.000 | 1 | 0.911 | 1.06 | 0.94 |
| Ta4–N1 | 2.134 | 1 | 0.643 | 1.11 | 1.02 |
| Ta4–N3 | 2.149 | 1 | 0.638 | 1.12 | 1.03 |
| Ta1–N3 | 2.233 | 1 | 0.532 | 1.14 | 1.09 |
| Ta1–N1 | 2.242 | 1 | 0.510 | 1.14 | 1.10 |
| Al9–N2 | 1.785 | 1 | 0.708 | 0.75 | 1.04 |
| Al4–N4 | 1.791 | 1 | 0.700 | 0.75 | 1.04 |
| Al5–N2 | 1.791 | 1 | 0.696 | 0.75 | 1.04 |
| Al10–N4 | 1.794 | 1 | 0.692 | 0.75 | 1.04 |
| Al3–N2 | 1.797 | 1 | 0.687 | 0.75 | 1.04 |
| Al8–N4 | 1.807 | 1 | 0.671 | 0.76 | 1.05 |
| Te11–Te23 | 2.782 | 1 | 0.436 | 1.39 | 1.39 |
| Te20–Te8 | 2.801 | 1 | 0.426 | 1.40 | 1.40 |
| Te15–Te22 | 2.832 | 1 | 0.390 | 1.39 | 1.44 |
| Te3–Te4 | 2.933 | 1 | 0.346 | 1.44 | 1.50 |
| Ta6–Te18 | 2.687 | 1 | 0.473 | 1.26 | 1.42 |
| Ta1–Te15 | 2.725 | 1 | 0.496 | 1.31 | 1.42 |
| Ta2–Te10 | 2.736 | 1 | 0.432 | 1.29 | 1.45 |
| Ta3–Te18 | 2.736 | 1 | 0.426 | 1.29 | 1.45 |
| Ta2–Te17 | 2.752 | 1 | 0.433 | 1.29 | 1.46 |
| Ta5–Te10 | 2.758 | 1 | 0.406 | 1.27 | 1.49 |
| Ta5–Te17 | 2.761 | 1 | 0.421 | 1.30 | 1.46 |
| Ta4–Te3 | 2.784 | 1 | 0.416 | 1.28 | 1.50 |
| Ta6–Te21 | 2.800 | 1 | 0.401 | 1.29 | 1.51 |
| Ta3–Te6 | 2.809 | 1 | 0.401 | 1.29 | 1.52 |
| Ta3–Te21 | 2.815 | 1 | 0.399 | 1.29 | 1.52 |
| Ta4–Te18 | 2.836 | 1 | 0.361 | 1.33 | 1.50 |
| Ta4–Te10 | 2.855 | 1 | 0.338 | 1.31 | 1.54 |
| Ta1–Te6 | 2.870 | 1 | 0.359 | 1.35 | 1.52 |
| Ta6–Te6 | 2.889 | 1 | 0.346 | 1.33 | 1.56 |
| Ta6–Te9 | 2.909 | 1 | 0.325 | 1.34 | 1.57 |
| Ta1–Te5 | 2.910 | 1 | 0.335 | 1.34 | 1.57 |
| Ta1–Te22 | 2.910 | 1 | 0.319 | 1.34 | 1.57 |
| Ta5–Te22 | 2.933 | 1 | 0.319 | 1.32 | 1.61 |
| Ta3–Te9 | 2.938 | 1 | 0.306 | 1.35 | 1.59 |
| Ta5–Te5 | 2.945 | 1 | 0.301 | 1.33 | 1.62 |
| Ta2–Te22 | 2.963 | 1 | 0.300 | 1.33 | 1.63 |
| Ta2–Te5 | 2.966 | 1 | 0.288 | 1.33 | 1.63 |
| Ta1–Te9 | 2.996 | 1 | 0.290 | 1.38 | 1.62 |
| Ta6–Te14 | 3.116 | 1 | 0.225 | 1.37 | 1.74 |
| Ta5–Te13 | 3.119 | 1 | 0.225 | 1.40 | 1.72 |
| Ta3–Te2 | 3.131 | 1 | 0.221 | 1.38 | 1.75 |
| Ta2–Te1 | 3.147 | 1 | 0.215 | 1.38 | 1.76 |
| Al6–Te16 | 2.546 | 1 | 0.386 | 0.89 | 1.65 |
| Al1–Te16 | 2.555 | 1 | 0.381 | 0.89 | 1.66 |
| Al2–Te14 | 2.573 | 1 | 0.371 | 0.87 | 1.70 |
| Al2–Te2 | 2.579 | 1 | 0.370 | 0.88 | 1.70 |
| Al3–Te13 | 2.586 | 1 | 0.365 | 0.88 | 1.71 |
| Al5–Te11 | 2.589 | 1 | 0.371 | 0.88 | 1.71 |
| Al6–Te17 | 2.590 | 1 | 0.354 | 0.91 | 1.68 |
| Al6–Te21 | 2.595 | 1 | 0.353 | 0.91 | 1.69 |
| Al2–Te7 | 2.596 | 1 | 0.362 | 0.88 | 1.71 |
| Al7–Te2 | 2.602 | 1 | 0.359 | 0.88 | 1.72 |
| Al7–Te14 | 2.610 | 1 | 0.355 | 0.89 | 1.72 |
| Al8–Te13 | 2.610 | 1 | 0.353 | 0.89 | 1.72 |
| Al1–Te4 | 2.612 | 1 | 0.347 | 0.89 | 1.72 |
| Al10–Te23 | 2.612 | 1 | 0.359 | 0.89 | 1.72 |
| Al8–Te1 | 2.614 | 1 | 0.345 | 0.89 | 1.73 |
| Al1–Te5 | 2.615 | 1 | 0.351 | 0.89 | 1.73 |
| Al6–Te4 | 2.619 | 1 | 0.347 | 0.89 | 1.73 |
| Al9–Te12 | 2.622 | 1 | 0.343 | 0.89 | 1.73 |
| Al3–Te1 | 2.626 | 1 | 0.339 | 0.89 | 1.73 |
| Al1–Te9 | 2.635 | 1 | 0.339 | 0.90 | 1.74 |
| Al9–Te24 | 2.641 | 1 | 0.332 | 0.90 | 1.74 |
| Al4–Te12 | 2.646 | 1 | 0.333 | 0.90 | 1.75 |
| Al2–Te12 | 2.652 | 1 | 0.322 | 0.90 | 1.75 |
| Al4–Te24 | 2.656 | 1 | 0.327 | 0.90 | 1.75 |
| Al5–Te19 | 2.666 | 1 | 0.312 | 0.91 | 1.76 |
| Al5–Te7 | 2.666 | 1 | 0.311 | 0.91 | 1.76 |
| Al10–Te7 | 2.668 | 1 | 0.311 | 0.91 | 1.76 |
| Al7–Te19 | 2.670 | 1 | 0.330 | 0.91 | 1.76 |
| Al9–Te20 | 2.682 | 1 | 0.305 | 0.91 | 1.77 |
| Al10–Te19 | 2.687 | 1 | 0.303 | 0.91 | 1.77 |
| Al7–Te24 | 2.696 | 1 | 0.307 | 0.92 | 1.78 |
| Al4–Te8 | 2.701 | 1 | 0.294 | 0.92 | 1.78 |
| Al8–Te8 | 2.785 | 1 | 0.258 | 0.95 | 1.84 |
| Al3–Te20 | 2.868 | 1 | 0.231 | 0.98 | 1.89 |
| Ta4–Ta5 | 2.874 | 1 | 0.363 | 1.44 | 1.44 |
| Ta3–Ta4 | 2.893 | 1 | 0.355 | 1.45 | 1.45 |
| Ta2–Ta5 | 3.183 | 1 | 0.275 | 1.59 | 1.59 |
| Ta3–Ta6 | 3.295 | 1 | 0.229 | 1.65 | 1.65 |

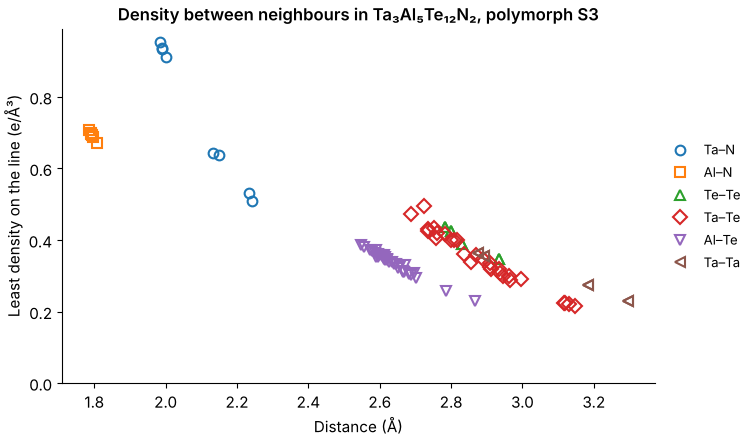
The least electron density on the straight line between each pair of neighbours, against their distance.

This is the density in e/Å³ along the densest contact of each pair of elements, against the share of the way from the first atom to the second.

| Share | Ta–N, 1.98 Å | Al–N, 1.78 Å | Te–Te, 2.78 Å | Ta–Te, 2.72 Å | Al–Te, 2.55 Å | Ta–Ta, 2.87 Å |
| --- | --- | --- | --- | --- | --- | --- |
| 0.15 | 95.5 | 26.1 | 22.5 | 24.3 | 8.38 | 19.5 |
| 0.20 | 27.7 | 10.9 | 7.8 | 8.32 | 2.26 | 6.93 |
| 0.25 | 11.5 | 4.35 | 2.58 | 3.69 | 0.751 | 2.96 |
| 0.30 | 5.99 | 1.84 | 1.12 | 1.71 | 0.428 | 1.33 |
| 0.35 | 3.3 | 0.968 | 0.686 | 0.906 | 0.386 | 0.701 |
| 0.40 | 1.9 | 0.725 | 0.524 | 0.602 | 0.408 | 0.466 |
| 0.45 | 1.24 | 0.731 | 0.455 | 0.505 | 0.45 | 0.384 |
| 0.50 | 0.982 | 0.855 | 0.436 | 0.502 | 0.507 | 0.363 |
| 0.55 | 0.971 | 1.06 | 0.455 | 0.55 | 0.59 | 0.38 |
| 0.60 | 1.13 | 1.37 | 0.524 | 0.649 | 0.724 | 0.456 |
| 0.65 | 1.45 | 1.76 | 0.686 | 0.841 | 0.99 | 0.679 |
| 0.70 | 1.93 | 2.27 | 1.12 | 1.32 | 1.71 | 1.3 |
| 0.75 | 2.58 | 2.89 | 2.58 | 2.91 | 4.06 | 2.92 |
| 0.80 | 3.36 | 3.6 | 7.8 | 8.57 | 11.5 | 6.91 |
| 0.85 | 4.51 | 5.16 | 22.5 | 23.8 | 27.7 | 19.5 |

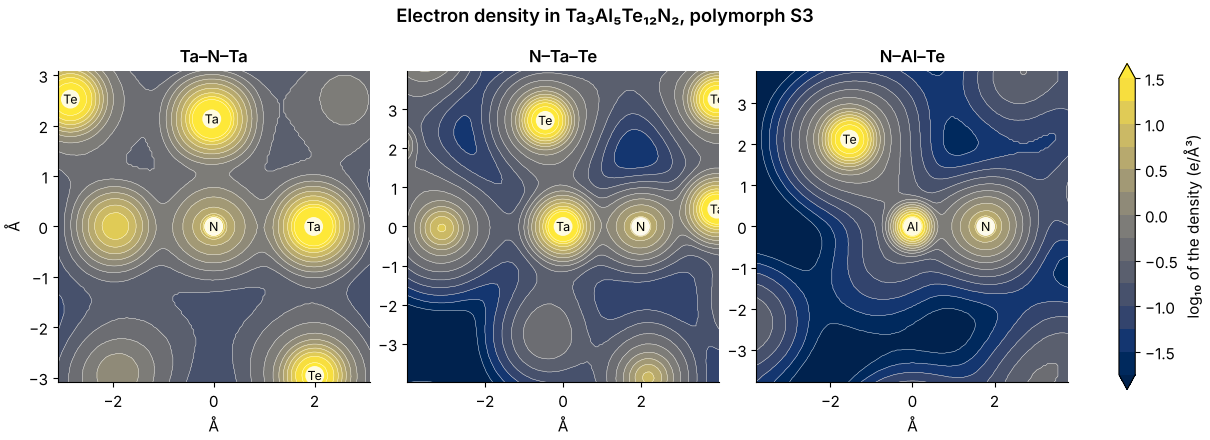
The density of all electrons in planes through Ta–N–Ta, N–Ta–Te and N–Al–Te, with contours a quarter of a decade apart. Atoms within 0.35 Å of a plane are labelled.

The electron localisation function, ELF, is near 1 where electrons pair, 0.5 in a uniform gas, and near 0 between closed shells. It was found from the smooth valence orbitals on a grid of 48×64×96 points, so it is only qualitative near a nucleus, and means nothing inside the cores. These are its values along the same lines.

| Share | Ta–N | Al–N | Te–Te | Ta–Te | Al–Te | Ta–Ta |
| --- | --- | --- | --- | --- | --- | --- |
| 0.25 | 0.84 | 0.28 | 0.64 | 0.77 | 0.73 | 0.71 |
| 0.30 | 0.80 | 0.48 | 0.69 | 0.58 | 0.85 | 0.47 |
| 0.35 | 0.67 | 0.66 | 0.73 | 0.40 | 0.89 | 0.30 |
| 0.40 | 0.45 | 0.76 | 0.76 | 0.37 | 0.91 | 0.28 |
| 0.45 | 0.29 | 0.82 | 0.77 | 0.52 | 0.91 | 0.35 |
| 0.50 | 0.27 | 0.85 | 0.77 | 0.69 | 0.90 | 0.40 |
| 0.55 | 0.43 | 0.87 | 0.76 | 0.80 | 0.89 | 0.34 |
| 0.60 | 0.64 | 0.88 | 0.76 | 0.83 | 0.87 | 0.26 |
| 0.65 | 0.79 | 0.87 | 0.73 | 0.83 | 0.84 | 0.27 |
| 0.70 | 0.84 | 0.84 | 0.69 | 0.81 | 0.80 | 0.45 |
| 0.75 | 0.82 | 0.76 | 0.64 | 0.77 | 0.73 | 0.71 |

| Pair | Mean ELF where the density is least |
| --- | --- |
| Ta–N | 0.29 |
| Al–N | 0.80 |
| Te–Te | 0.71 |
| Ta–Te | 0.39 |
| Al–Te | 0.88 |
| Ta–Ta | 0.46 |

Only the outer shell of Al counts in this ELF, which raises it beside that element even where a bond is ionic. A high value there doesn't show covalent bonding.

Its maxima above 0.6 that lie over 0.45 Å from every nucleus mark bonding pairs, lone pairs, or the closed outer shell of an anion or a cation. One this close to a heavy atom can lie inside its core. In a void with almost no density the function is unreliable. Those over 0.5 Å beyond the nearest atom's covalent radius aren't listed. This is the highest beside each site.

| Nearest site | ELF | Fractional position | Distance (Å) | Next nearest | Its distance (Å) |
| --- | --- | --- | --- | --- | --- |
| Te23 | 0.95 | 0.812 0.656 0.417 | 1.16 | Al10 | 3.11 |
| Te11 | 0.94 | 0.396 0.609 0.271 | 1.10 | Al5 | 3.09 |
| Te3 | 0.94 | 0.250 0.062 0.854 | 1.02 | Te20 | 3.05 |
| Te24 | 0.94 | 0.167 0.344 0.198 | 1.15 | Al4 | 3.35 |
| Te21 | 0.94 | 0.250 0.625 0.531 | 1.09 | Al6 | 3.18 |
| Te15 | 0.94 | 0.771 0.141 0.833 | 1.00 | Te3 | 3.05 |
| Te8 | 0.94 | 0.812 0.000 0.948 | 1.06 | Te20 | 3.10 |
| Te20 | 0.94 | 0.438 0.078 0.969 | 1.02 | Te3 | 3.06 |
| Te2 | 0.94 | 0.000 0.453 0.417 | 1.09 | Al7 | 3.07 |
| Te13 | 0.94 | 0.562 0.578 0.125 | 1.13 | Al3 | 3.19 |
| Te19 | 0.94 | 0.167 0.953 0.479 | 1.07 | Al10 | 3.26 |
| Te4 | 0.94 | 0.021 0.953 0.625 | 1.05 | Te18 | 3.06 |
| Te12 | 0.93 | 0.708 0.359 0.208 | 1.10 | Al2 | 3.33 |
| Te1 | 0.93 | 0.083 0.609 0.125 | 1.15 | Al8 | 3.09 |
| Te7 | 0.93 | 0.688 0.984 0.490 | 1.02 | Al10 | 3.22 |
| Te14 | 0.93 | 0.458 0.438 0.417 | 0.95 | Te11 | 2.89 |
| Te22 | 0.93 | 0.792 0.359 0.010 | 1.05 | Te15 | 3.17 |
| Te18 | 0.93 | 0.271 0.109 0.615 | 1.05 | Te4 | 2.92 |
| Te16 | 0.93 | 0.542 0.938 0.615 | 1.14 | Al6 | 3.08 |
| Te10 | 0.93 | 0.292 0.312 0.021 | 1.10 | Te24 | 3.40 |
| Te17 | 0.93 | 0.271 0.812 0.906 | 0.97 | Te20 | 2.92 |
| Te6 | 0.92 | 0.729 0.156 0.635 | 0.98 | Te16 | 2.92 |
| Al5 | 0.92 | 0.417 0.797 0.323 | 1.10 | Te11 | 1.49 |
| Te9 | 0.92 | 0.771 0.578 0.562 | 0.95 | Al1 | 3.13 |
| Al10 | 0.92 | 0.833 0.797 0.323 | 1.03 | Te23 | 1.59 |
| Te5 | 0.92 | 0.812 0.750 0.917 | 0.92 | Te8 | 3.05 |
| Al1 | 0.92 | 0.792 0.750 0.792 | 1.21 | Te5 | 1.41 |
| Al9 | 0.92 | 0.312 0.156 0.188 | 1.13 | Te24 | 1.53 |
| Al8 | 0.92 | 0.958 0.766 0.094 | 1.19 | Te1 | 1.44 |
| Al4 | 0.92 | 0.021 0.141 0.188 | 1.14 | Te24 | 1.55 |
| Al3 | 0.92 | 0.458 0.766 0.104 | 1.01 | Te13 | 1.58 |
| Al2 | 0.91 | 0.833 0.297 0.417 | 1.21 | Te2 | 1.37 |
| Al7 | 0.91 | 0.312 0.266 0.406 | 1.06 | Te14 | 1.56 |
| Al6 | 0.91 | 0.292 0.750 0.781 | 1.17 | Te17 | 1.44 |
| N2 | 0.89 | 0.396 0.922 0.260 | 0.76 | Al5 | 1.03 |
| N4 | 0.89 | 0.875 0.922 0.260 | 0.74 | Al10 | 1.06 |
| Ta4 | 0.86 | 0.271 0.391 0.781 | 0.49 | N3 | 1.85 |
| Ta3 | 0.86 | 0.021 0.375 0.667 | 0.48 | N1 | 1.77 |
| Ta2 | 0.86 | 0.125 0.516 0.875 | 0.48 | N1 | 1.73 |
| Ta1 | 0.86 | 0.708 0.438 0.792 | 0.48 | N3 | 1.84 |
| Ta6 | 0.85 | 0.479 0.453 0.656 | 0.48 | N3 | 1.79 |
| N3 | 0.85 | 0.479 0.516 0.802 | 0.67 | Ta5 | 1.43 |
| N1 | 0.85 | 0.062 0.500 0.802 | 0.65 | Ta2 | 1.44 |
| Ta5 | 0.85 | 0.458 0.547 0.917 | 0.46 | N3 | 2.39 |

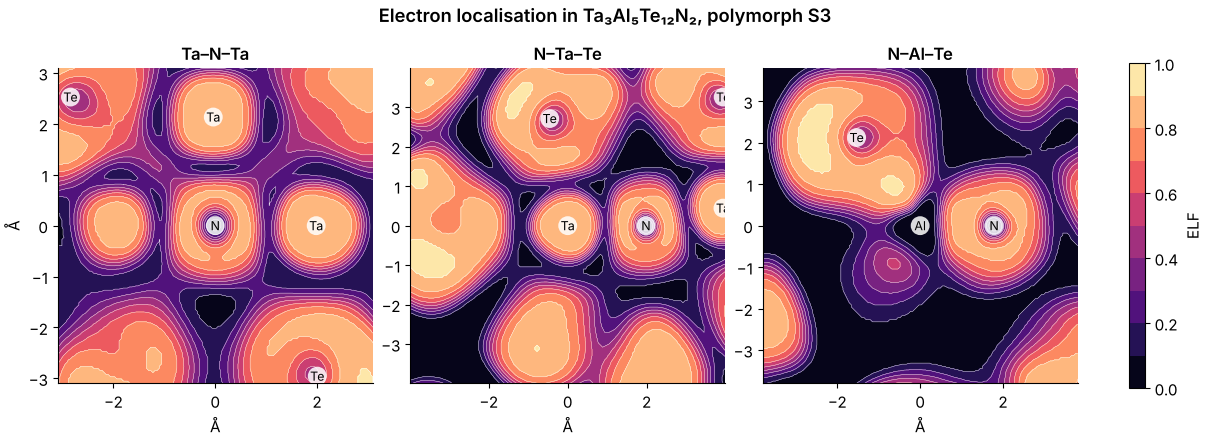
The electron localisation function of the valence electrons in planes through Ta–N–Ta, N–Ta–Te and N–Al–Te. Atoms within 0.35 Å of a plane are labelled, and values inside their cores mean nothing. Any specks or ragged edges where the density is low are numerical noise.

VASP averages an electron's electrostatic energy in the smooth density over a small sphere round each nucleus. Between atoms of one element, a lower energy tends to bind the core electrons more tightly. It isn't a core level, which also feels exchange and correlation, and the true shape of the atom's own shells inside its sphere. So calculated core levels can split by more or less. These are VASP's values in eV, with the atoms in order of atomic number.

```
 average (electrostatic) potential at core
       1-122.7224       2-120.3951       3-122.5705       4-120.4441       5 -79.2282
       6 -78.9890       7 -78.6116       8 -78.7835       9 -78.2939      10 -79.1459
      11 -79.2030      12 -78.6086      13 -78.6587      14 -78.3908      15 -93.9587
      16 -94.0063      17 -94.4777      18 -94.7690      19 -94.6666      20 -94.5150
      21 -94.0621      22 -94.9656      23 -94.6266      24 -94.5836      25 -93.8601
      26 -94.3739      27 -93.8826      28 -93.9863      29 -94.8605      30 -93.9912
      31 -94.4336      32 -94.4316      33 -94.1815      34 -94.9128      35 -94.4158
      36 -95.0435      37 -93.9096      38 -94.4238      39 -96.6908      40 -96.2827
      41 -96.2395      42 -95.9871      43 -96.1412      44 -96.1762
```

| Site | Energy at the core (eV) | Below the element's mean (eV) | Madelung potential of the Bader charges (V) | Of the nominal charges (V) |
| --- | --- | --- | --- | --- |
| Ta1 | -96.691 | +0.44 | -10.08 | -11.03 |
| Ta2 | -96.283 | +0.03 | -10.14 | -15.65 |
| Ta3 | -96.240 | -0.01 | -11.06 | -15.13 |
| Ta4 | -95.987 | -0.27 | -9.12 | -9.78 |
| Ta5 | -96.141 | -0.11 | -9.81 | -15.27 |
| Ta6 | -96.176 | -0.08 | -11.03 | -15.03 |
| Al1 | -79.228 | +0.44 | -13.74 | -18.39 |
| Al2 | -78.989 | +0.20 | -14.33 | -25.69 |
| Al3 | -78.612 | -0.18 | -16.63 | -30.53 |
| Al4 | -78.784 | -0.01 | -15.78 | -31.33 |
| Al5 | -78.294 | -0.50 | -17.62 | -33.44 |
| Al6 | -79.146 | +0.35 | -14.10 | -18.67 |
| Al7 | -79.203 | +0.41 | -13.37 | -24.52 |
| Al8 | -78.609 | -0.18 | -16.86 | -31.14 |
| Al9 | -78.659 | -0.13 | -16.02 | -31.64 |
| Al10 | -78.391 | -0.40 | -17.65 | -33.62 |
| Te1 | -93.959 | -0.43 | +11.04 | +16.14 |
| Te2 | -94.006 | -0.38 | +9.06 | +16.78 |
| Te3 | -94.478 | +0.09 | +1.08 | +11.02 |
| Te4 | -94.769 | +0.38 | +6.81 | +12.06 |
| Te5 | -94.667 | +0.28 | +10.42 | +33.26 |
| Te6 | -94.515 | +0.13 | +4.40 | +27.63 |
| Te7 | -94.062 | -0.33 | +12.94 | +13.65 |
| Te8 | -94.966 | +0.58 | +6.86 | +5.47 |
| Te9 | -94.627 | +0.24 | +8.26 | +31.94 |
| Te10 | -94.584 | +0.19 | +5.01 | +24.55 |
| Te11 | -93.860 | -0.53 | +2.19 | -0.65 |
| Te12 | -94.374 | -0.02 | +12.74 | +10.39 |
| Te13 | -93.883 | -0.51 | +10.73 | +15.13 |
| Te14 | -93.986 | -0.40 | +9.01 | +16.41 |
| Te15 | -94.861 | +0.47 | +0.73 | +15.87 |
| Te16 | -93.991 | -0.40 | +8.78 | +13.16 |
| Te17 | -94.434 | +0.04 | +10.14 | +31.18 |
| Te18 | -94.432 | +0.04 | +5.06 | +29.06 |
| Te19 | -94.181 | -0.21 | +12.54 | +13.20 |
| Te20 | -94.913 | +0.52 | +6.45 | +5.24 |
| Te21 | -94.416 | +0.03 | +7.42 | +28.18 |
| Te22 | -95.043 | +0.65 | +3.42 | +21.67 |
| Te23 | -93.910 | -0.48 | +2.05 | -0.79 |
| Te24 | -94.424 | +0.03 | +12.77 | +11.05 |
| N1 | -122.722 | +1.19 | +22.21 | +79.73 |
| N2 | -120.395 | -1.14 | +35.01 | +38.98 |
| N3 | -122.570 | +1.04 | +22.47 | +80.47 |
| N4 | -120.444 | -1.09 | +34.73 | +38.55 |

The Madelung potentials are Ewald sums over point charges at the other nuclei. A higher one binds electrons more tightly, but it leaves out the atom's own charge and the shapes of its neighbours, so it need not follow small shifts. Their energy, E = ½ Σ qV, is -9.42 eV per atom with the Bader charges and -31.39 with the nominal ones.

## Thermal expansion and heat capacity of polymorph S3

The phonons here are calculated in the learned interatomic potential that was used for the structure search.

A harmonic crystal doesn't expand. A real one does because its frequencies change with strain, so that straining it can lower the phonons' free energy at the cost of some elastic energy. Two routes are taken. The first expands to first order about the static structure, which gives every direction. The second finds the least of the free energy over several volumes, which also gives the bulk modulus against temperature, but it keeps the static shape of the cell at each volume. Neither includes the change of frequency that the phonons' own amplitudes bring.

### Polymorph S3

The structure (P1, 44 atoms) was taken from DFT and relaxed again in the learned potential, since phonons need a structure at rest in the forces that are used. Its volume went from 29.927 to 29.247 Å³ per atom, a change of −2.3%, and the furthest that an atom moved within the cell was 0.052 Å. The conventional cell is then a = 7.840, b = 10.620 and c = 15.678 Å, with α = 97.2°, β = 93.4° and γ = 95.0°.

The force constants come from moving each of the 44 atoms of the primitive cell by ±0.02 Å along three axes, in a supercell of 1452 atoms whose shortest repeat is 37.2 Å. On a mesh of 10×8×6 wave vectors, which avoids Γ, the frequencies reach 27.90 THz and average 5.93 THz. The lowest is 0.08 THz, so none is imaginary.

The mesh's modes are spread as follows, per atom of the crystal. Each mode is divided among the elements by their shares of its kinetic energy.

| Frequency (THz) | All | N | Al | Te | Ta |
| --- | --- | --- | --- | --- | --- |
| 0.00 to 0.93 | 0.0995 | 0.0009 | 0.0049 | 0.0789 | 0.0149 |
| 0.93 to 1.86 | 0.3505 | 0.0022 | 0.0199 | 0.2896 | 0.0387 |
| 1.86 to 2.79 | 0.4826 | 0.0047 | 0.0338 | 0.3949 | 0.0492 |
| 2.79 to 3.72 | 0.4765 | 0.0027 | 0.0179 | 0.3863 | 0.0697 |
| 3.72 to 4.65 | 0.2682 | 0.0007 | 0.0031 | 0.2184 | 0.0459 |
| 4.65 to 5.58 | 0.2545 | 0.0022 | 0.0165 | 0.1256 | 0.1102 |
| 5.58 to 6.51 | 0.1545 | 0.0151 | 0.0203 | 0.0546 | 0.0646 |
| 6.51 to 7.44 | 0.0955 | 0.0221 | 0.0373 | 0.0262 | 0.0099 |
| 7.44 to 8.37 | 0.0909 | 0.0067 | 0.0698 | 0.0143 | 0.0000 |
| 8.37 to 9.30 | 0.1439 | 0.0083 | 0.1166 | 0.0185 | 0.0005 |
| 9.30 to 10.23 | 0.1742 | 0.0212 | 0.1364 | 0.0154 | 0.0013 |
| 10.23 to 11.16 | 0.1670 | 0.0277 | 0.1259 | 0.0119 | 0.0015 |
| 11.16 to 12.09 | 0.0148 | 0.0003 | 0.0133 | 0.0011 | 0.0000 |
| 14.88 to 15.81 | 0.0227 | 0.0001 | 0.0224 | 0.0002 | 0.0000 |
| 15.81 to 16.74 | 0.0227 | 0.0001 | 0.0224 | 0.0002 | 0.0000 |
| 16.74 to 17.67 | 0.0227 | 0.0220 | 0.0000 | 0.0000 | 0.0007 |
| 17.67 to 18.60 | 0.0227 | 0.0222 | 0.0000 | 0.0000 | 0.0005 |
| 20.46 to 21.39 | 0.0455 | 0.0440 | 0.0000 | 0.0000 | 0.0014 |
| 23.25 to 24.18 | 0.0227 | 0.0168 | 0.0059 | 0.0000 | 0.0000 |
| 24.18 to 25.11 | 0.0227 | 0.0167 | 0.0061 | 0.0000 | 0.0000 |
| 26.97 to 27.90 | 0.0455 | 0.0360 | 0.0094 | 0.0000 | 0.0000 |

#### Heat capacity and entropy

With x = hν/kT, a mode adds k·x²eˣ/(eˣ − 1)² to the heat capacity, k[x/(eˣ − 1) − ln(1 − e⁻ˣ)] to the entropy, and hν/2 + kT ln(1 − e⁻ˣ) to the free energy. These are averaged over the mesh, and given per atom. The mean square frequency is 64.19 THz², which corresponds to a Debye temperature of (h/k)·√(5⟨ν²⟩/3) = 496 K.

| T (K) | Free energy (meV) | Energy (meV) | Entropy (k) | Cv (k) | Cv (J/(g K)) |
| --- | --- | --- | --- | --- | --- |
| 0 | 36.79 | 36.79 | 0.0000 | 0.0000 | 0.0000 |
| 30 | 36.52 | 37.34 | 0.3164 | 0.5873 | 0.0480 |
| 40 | 36.16 | 37.96 | 0.5234 | 0.8597 | 0.0703 |
| 50 | 35.62 | 38.81 | 0.7414 | 1.0969 | 0.0897 |
| 75 | 33.44 | 41.69 | 1.2777 | 1.5500 | 0.1267 |
| 100 | 30.14 | 45.39 | 1.7693 | 1.8645 | 0.1525 |
| 125 | 25.85 | 49.66 | 2.2109 | 2.0897 | 0.1709 |
| 150 | 20.65 | 54.35 | 2.6072 | 2.2549 | 0.1844 |
| 200 | 7.90 | 64.58 | 3.2888 | 2.4750 | 0.2024 |
| 250 | −7.53 | 75.56 | 3.8568 | 2.6114 | 0.2135 |
| 300 | −25.21 | 87.02 | 4.3415 | 2.7022 | 0.2210 |
| 350 | −44.85 | 98.81 | 4.7630 | 2.7655 | 0.2261 |
| 400 | −66.19 | 110.83 | 5.1355 | 2.8112 | 0.2299 |
| 450 | −89.05 | 123.02 | 5.4686 | 2.8452 | 0.2327 |
| 500 | −113.27 | 135.33 | 5.7698 | 2.8710 | 0.2348 |
| 600 | −165.32 | 160.24 | 6.2967 | 2.9069 | 0.2377 |
| 700 | −221.57 | 185.40 | 6.7466 | 2.9299 | 0.2396 |
| 800 | −281.43 | 210.71 | 7.1389 | 2.9454 | 0.2408 |
| 900 | −344.48 | 236.15 | 7.4865 | 2.9563 | 0.2417 |
| 1000 | −410.36 | 261.66 | 7.7984 | 2.9643 | 0.2424 |

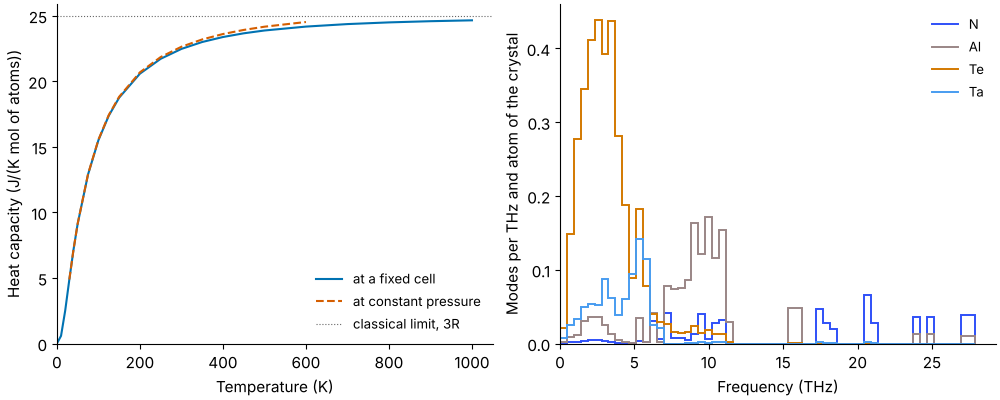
The lattice's heat capacity in S3 (left), and the density of the phonons from which it comes, divided among the elements by their shares of each mode's kinetic energy (right). The curve at constant pressure ends before the strain from warming passes 1.7% in the mean or 3% in one direction.

#### Stiffness

The cell was strained by ±0.6% in each of the six Voigt directions, with shears as engineering strains, and its atoms were relaxed each time. x, y and z are the Cartesian axes in which the conventional cell's unit vectors are a = (1.000, 0.000, 0.001), b = (−0.087, 0.996, 0.000), c = (−0.061, −0.132, 0.989). Stresses are in GPa, and positive in tension.

| Strain | xx | yy | zz | yz | xz | xy | Energy (meV/atom) | Largest shift (Å) |
| --- | --- | --- | --- | --- | --- | --- | --- | --- |
| +xx | 0.466 | 0.034 | 0.050 | 0.019 | −0.014 | 0.030 | 0.252 | 0.068 |
| −xx | −0.488 | −0.036 | −0.051 | −0.020 | 0.016 | −0.031 | 0.278 | 0.062 |
| +yy | 0.016 | 0.149 | 0.100 | 0.027 | −0.014 | 0.033 | 0.085 | 0.070 |
| −yy | −0.050 | −0.174 | −0.109 | −0.030 | 0.008 | −0.027 | 0.096 | 0.047 |
| +zz | 0.057 | 0.105 | 0.220 | 0.095 | 0.008 | 0.010 | 0.125 | 0.028 |
| −zz | −0.060 | −0.113 | −0.232 | −0.097 | −0.008 | −0.012 | 0.126 | 0.028 |
| +yz | 0.023 | 0.030 | 0.095 | 0.093 | 0.002 | 0.007 | 0.054 | 0.021 |
| −yz | −0.023 | −0.032 | −0.097 | −0.093 | −0.002 | −0.007 | 0.051 | 0.022 |
| +xz | −0.002 | −0.006 | 0.008 | 0.002 | 0.088 | 0.040 | 0.051 | 0.014 |
| −xz | 0.003 | 0.005 | −0.008 | −0.002 | −0.088 | −0.040 | 0.051 | 0.014 |
| +xy | 0.014 | 0.021 | 0.010 | 0.007 | 0.040 | 0.053 | 0.029 | 0.028 |
| −xy | −0.015 | −0.024 | −0.011 | −0.007 | −0.040 | −0.051 | 0.031 | 0.027 |

Each column of the stiffness is the difference between two such stresses over 0.012. So C₁₁ = (0.466 − (−0.488))/0.012 = 79.5 GPa. Making the matrix symmetric and giving it the relaxed structure's symmetry changes no entry by more than 1.4 GPa.

| C (GPa) | xx | yy | zz | yz | xz | xy |
| --- | --- | --- | --- | --- | --- | --- |
| xx | 79.5 | 5.7 | 9.1 | 3.5 | −1.5 | 3.8 |
| yy | 5.7 | 26.9 | 17.7 | 4.9 | −1.4 | 4.4 |
| zz | 9.1 | 17.7 | 37.7 | 16.0 | 1.3 | 1.8 |
| yz | 3.5 | 4.9 | 16.0 | 15.6 | 0.3 | 1.2 |
| xz | −1.5 | −1.4 | 1.3 | 0.3 | 14.6 | 6.7 |
| xy | 3.8 | 4.4 | 1.8 | 1.2 | 6.7 | 8.7 |

Its least eigenvalue is 2.7 GPa, so it resists every strain. Its inverse is the compliance S, and one over the sum of S's upper left nine entries is the static bulk modulus under even pressure, 14.7 GPa.

#### Grüneisen parameters

The force constants were calculated again in each of the twelve strained cells. A mode with eigenvector e and angular frequency ω then has γᵢ = −⟨e|∂D/∂εᵢ|e⟩/(2ω²) = −∂ln ω/∂εᵢ, where D is the dynamical matrix, and its volume parameter is the mean of γ along x, y and z. The optical modes at Γ are these. Modes within 0.005 THz share their mean. No separate long-range electric term is added to the phonons, so the splitting of longitudinal from transverse optical modes is missing at Γ and rough near it.

| Mode | THz | Mostly | γ xx | γ yy | γ zz | γ volume |
| --- | --- | --- | --- | --- | --- | --- |
| 4 | 0.76 | Te 85% | −0.42 | 0.64 | 0.40 | 0.21 |
| 5 | 0.80 | Te 84% | 1.32 | 3.15 | 2.67 | 2.38 |
| 6 | 0.91 | Te 85% | 1.13 | 3.34 | 4.73 | 3.07 |
| 7 | 0.92 | Te 91% | −1.46 | 1.25 | 3.01 | 0.93 |
| 8 | 1.01 | Te 93% | −2.45 | 1.68 | 4.70 | 1.31 |
| 9 | 1.07 | Te 89% | 1.93 | 3.21 | 1.66 | 2.27 |
| 10 | 1.18 | Te 87% | −2.32 | −0.80 | 2.48 | −0.21 |
| 11 | 1.23 | Te 85% | 0.05 | 1.85 | 1.53 | 1.14 |
| 12 | 1.41 | Te 84% | −0.10 | 0.54 | −0.07 | 0.12 |
| 13 | 1.42 | Te 80% | 1.33 | 0.80 | 0.69 | 0.94 |
| 14 | 1.49 | Te 88% | −0.81 | 0.43 | 1.51 | 0.38 |
| 15 | 1.55 | Te 79% | −0.22 | 0.13 | 1.37 | 0.43 |
| 16 | 1.60 | Te 84% | −0.18 | 0.97 | 0.42 | 0.40 |
| 17 | 1.61 | Te 83% | −0.51 | 0.42 | 0.47 | 0.12 |
| 18 | 1.64 | Te 81% | 0.64 | 1.16 | 1.07 | 0.96 |
| 19 | 1.70 | Te 77% | −0.22 | 0.03 | 0.99 | 0.27 |
| 20 | 1.75 | Te 87% | 0.50 | 1.20 | 0.47 | 0.72 |
| 21 | 1.82 | Te 81% | −0.81 | 0.76 | 0.11 | 0.02 |
| 22 | 1.89 | Te 88% | 0.79 | 1.38 | 1.10 | 1.09 |
| 23 | 1.93 | Te 77% | 1.05 | 0.83 | 1.04 | 0.97 |
| 24 | 2.00 | Te 84% | −0.16 | 0.76 | 0.65 | 0.42 |
| 25 | 2.08 | Te 80% | 0.00 | 0.33 | 0.09 | 0.14 |
| 26 | 2.16 | Te 76% | 0.09 | 1.22 | 0.26 | 0.52 |
| 27 | 2.17 | Te 81% | 0.53 | 0.52 | 0.51 | 0.52 |
| 28 | 2.20 | Te 82% | −0.45 | −0.74 | 0.05 | −0.38 |
| 29 | 2.22 | Te 83% | 0.06 | −0.05 | 0.70 | 0.24 |
| 30 | 2.26 | Te 86% | 0.16 | −0.10 | 0.49 | 0.18 |
| 31 | 2.31 | Te 77% | −0.21 | −0.14 | 0.45 | 0.04 |
| 32 | 2.32 | Te 83% | 0.35 | 0.39 | 0.65 | 0.46 |
| 33 | 2.38 | Te 77% | 0.35 | 0.09 | 0.16 | 0.20 |
| 34 | 2.41 | Te 82% | 0.09 | 0.39 | 0.50 | 0.32 |
| 35 | 2.45 | Te 79% | 0.46 | 0.62 | 0.96 | 0.68 |
| 36 | 2.49 | Te 86% | 0.01 | −0.05 | 0.43 | 0.13 |
| 37 | 2.56 | Te 87% | −0.11 | −0.34 | 0.41 | −0.01 |
| 38 | 2.60 | Te 89% | 0.24 | 0.20 | 0.65 | 0.36 |
| 39 | 2.61 | Te 83% | 0.06 | 0.55 | 0.73 | 0.44 |
| 40 | 2.65 | Te 83% | 0.24 | 0.76 | 0.56 | 0.52 |
| 41 | 2.76 | Te 87% | 0.46 | 0.80 | 0.84 | 0.70 |
| 42 | 2.80 | Te 86% | 0.49 | 0.47 | 0.36 | 0.44 |
| 43 | 2.82 | Te 83% | 0.22 | 0.41 | 0.58 | 0.40 |
| 44 | 2.87 | Te 60% | 0.33 | 0.32 | 0.46 | 0.37 |
| 45 | 2.90 | Te 81% | 0.82 | 1.17 | 0.57 | 0.85 |
| 46 | 2.94 | Te 86% | 0.06 | 0.21 | 0.48 | 0.25 |
| 47 | 3.04 | Te 81% | 1.07 | 0.78 | 0.66 | 0.83 |
| 48 | 3.13 | Te 65% | −0.18 | −0.18 | 0.46 | 0.03 |
| 49 | 3.15 | Te 70% | 0.79 | 0.24 | 0.22 | 0.42 |
| 50 | 3.21 | Te 85% | 0.60 | 0.42 | 0.33 | 0.45 |
| 51 | 3.22 | Te 72% | 0.39 | 0.02 | 0.39 | 0.27 |
| 52 | 3.29 | Te 91% | 0.37 | 0.65 | 0.86 | 0.63 |
| 53 | 3.30 | Te 63% | 0.83 | 0.24 | 0.11 | 0.40 |
| 54 | 3.33 | Te 74% | −0.17 | 0.14 | 0.32 | 0.10 |
| 55 | 3.37 | Te 73% | −0.26 | −0.03 | 0.74 | 0.15 |
| 56 | 3.44 | Te 86% | 0.60 | 0.08 | 0.33 | 0.34 |
| 57 | 3.50 | Te 82% | 0.24 | 0.22 | 0.65 | 0.37 |
| 58 | 3.56 | Te 89% | −0.07 | −0.03 | 0.55 | 0.15 |
| 59 | 3.58 | Te 89% | 0.67 | 0.80 | 0.35 | 0.61 |
| 60 | 3.63 | Te 83% | −0.15 | −0.14 | 0.45 | 0.05 |
| 61 | 3.70 | Te 93% | 0.36 | 0.06 | 0.43 | 0.28 |
| 62 | 3.74 | Te 89% | 0.54 | 0.65 | 0.62 | 0.61 |
| 63 | 3.79 | Te 76% | 0.46 | 0.96 | 0.33 | 0.59 |
| 64 | 3.92 | Te 92% | 0.54 | 0.27 | 0.26 | 0.35 |
| 65 | 3.99 | Te 91% | 0.24 | 0.53 | 0.60 | 0.46 |
| 66 | 4.00 | Te 84% | 1.84 | 1.81 | 0.19 | 1.28 |
| 67 | 4.07 | Te 83% | 1.26 | 0.86 | 0.14 | 0.75 |
| 68 | 4.08 | Te 86% | 0.83 | 0.47 | 0.21 | 0.50 |
| 69 | 4.21 | Te 82% | 0.73 | 0.67 | 0.34 | 0.58 |
| 70 | 4.30 | Te 76% | 0.23 | 0.53 | 0.16 | 0.31 |
| 71 | 4.34 | Te 73% | 1.37 | 1.32 | 0.44 | 1.04 |
| 72 | 4.50 | Te 74% | 0.05 | 0.31 | 0.37 | 0.24 |
| 73 | 4.52 | Te 82% | 0.16 | 0.54 | 0.42 | 0.38 |
| 74 | 4.64 | Ta 53% | 0.86 | 0.77 | 0.10 | 0.58 |
| 75 | 4.77 | Ta 50% | 0.58 | 0.12 | 0.10 | 0.27 |
| 76 | 4.81 | Te 79% | 0.67 | 0.67 | 0.17 | 0.50 |
| 77 | 4.91 | Ta 59% | 0.03 | 0.81 | 0.32 | 0.39 |
| 78 | 5.08 | Ta 55% | 0.48 | 0.38 | 0.14 | 0.33 |
| 79 | 5.27 | Ta 58% | 0.32 | −0.23 | 0.14 | 0.08 |
| 80 | 5.32 | Te 87% | 0.16 | −0.23 | −0.15 | −0.08 |
| 81 | 5.34 | Te 55% | 0.48 | −0.05 | 0.16 | 0.20 |
| 82 | 5.37 | Te 58% | 0.35 | 0.22 | 0.08 | 0.22 |
| 83 | 5.40 | Te 57% | 0.55 | 0.04 | 0.25 | 0.28 |
| 84 | 5.43 | Ta 42% | 0.82 | 0.18 | 0.22 | 0.41 |
| 85 | 5.58 | Ta 82% | −0.32 | 0.21 | 0.45 | 0.11 |
| 86 | 5.66 | Ta 60% | 0.24 | 0.41 | 0.54 | 0.40 |
| 87 | 5.69 | Ta 57% | −1.13 | −0.83 | 0.53 | −0.48 |
| 88 | 5.77 | Ta 55% | −0.49 | 0.19 | 0.17 | −0.04 |
| 89 | 5.98 | Ta 59% | −1.00 | −0.57 | 0.09 | −0.49 |
| 90 | 6.12 | Al 59% | 0.08 | 0.56 | 0.49 | 0.38 |
| 91 | 6.22 | N 59% | −0.45 | 0.10 | 0.28 | −0.02 |
| 92 | 6.41 | Te 50% | 0.54 | 0.25 | 0.12 | 0.30 |
| 93 | 6.73 | Te 56% | 0.58 | 0.15 | 0.19 | 0.31 |
| 94 | 7.14 | Al 55% | 0.31 | 0.08 | 0.41 | 0.27 |
| 95 | 7.23 | N 42% | 0.42 | −0.04 | 0.29 | 0.22 |
| 96 | 7.36 | Al 67% | 0.58 | 0.16 | 0.36 | 0.37 |
| 97 | 7.65 | Al 81% | 0.52 | 0.26 | 0.62 | 0.47 |
| 98 | 7.78 | Al 66% | 1.51 | 0.33 | 0.53 | 0.79 |
| 99 | 7.99 | Al 82% | 0.54 | 0.19 | 0.58 | 0.44 |
| 100 | 8.24 | Al 80% | 0.73 | 0.27 | 0.31 | 0.44 |
| 101 | 8.39 | Al 73% | 0.83 | 0.20 | 0.29 | 0.44 |
| 102 | 8.70 | Al 82% | 0.54 | 1.03 | 0.16 | 0.57 |
| 103 | 8.88 | Al 83% | 0.62 | 0.09 | 0.19 | 0.30 |
| 104 | 9.01 | Al 82% | 0.59 | 0.26 | 0.32 | 0.39 |
| 105 | 9.04 | Al 83% | 0.61 | 0.66 | 0.33 | 0.53 |
| 106 | 9.05 | Al 83% | 0.65 | 0.58 | 0.32 | 0.51 |
| 107 | 9.23 | Al 84% | 0.46 | 0.20 | 0.45 | 0.37 |
| 108 | 9.30 | N 84% | 0.48 | 1.69 | −0.64 | 0.51 |
| 109 | 9.41 | Al 90% | 0.78 | 0.38 | 0.43 | 0.53 |
| 110 | 9.69 | Al 85% | 0.90 | 0.71 | 0.11 | 0.58 |
| 111 | 9.95 | Al 89% | 0.51 | 0.16 | 0.20 | 0.29 |
| 112 | 9.97 | Al 91% | 0.70 | 0.20 | 0.20 | 0.37 |
| 113 | 10.10 | Al 85% | 0.39 | −0.53 | 0.36 | 0.07 |
| 114 | 10.18 | Al 89% | 0.57 | 0.23 | 0.28 | 0.36 |
| 115 | 10.42 | Al 88% | 0.68 | 0.33 | 0.45 | 0.49 |
| 116 | 10.45 | Al 89% | 0.62 | 0.35 | 0.34 | 0.44 |
| 117 | 10.56 | Al 56% | 1.75 | 1.66 | 0.05 | 1.15 |
| 118 | 10.68 | N 51% | 2.48 | 1.73 | −0.05 | 1.39 |
| 119 | 10.90 | Al 81% | 0.43 | 0.06 | 0.17 | 0.22 |
| 120 | 11.01 | Al 82% | 0.45 | 0.02 | 0.19 | 0.22 |
| 121 | 11.23 | Al 87% | 0.38 | −0.23 | 0.15 | 0.10 |
| 122 | 11.32 | Al 92% | 0.44 | 0.08 | 0.07 | 0.20 |
| 123 | 15.59 | Al 99% | 0.20 | 0.21 | 0.27 | 0.23 |
| 124 | 16.23 | Al 99% | 0.32 | 0.17 | 0.20 | 0.23 |
| 125 | 17.29 | N 96% | 0.26 | −0.55 | 0.06 | −0.08 |
| 126 | 18.16 | N 98% | 0.10 | −0.83 | 0.14 | −0.20 |
| 127 | 20.74 | N 97% | 0.09 | 0.82 | 0.44 | 0.45 |
| 128 | 20.98 | N 97% | −0.01 | 0.86 | 0.31 | 0.39 |
| 129 | 24.14 | N 74% | 0.17 | 0.02 | 0.13 | 0.11 |
| 130 | 25.02 | N 73% | 0.17 | 0.08 | 0.06 | 0.10 |
| 131 | 27.22 | N 79% | 0.14 | 0.31 | 0.47 | 0.31 |
| 132 | 27.86 | N 79% | 0.15 | 0.27 | 0.42 | 0.28 |

Over the whole mesh, with the branches numbered by frequency at each wave vector:

| Branch | Range (THz) | Mean γ | Its standard deviation | Heat capacity at 300 K (k) | Mostly |
| --- | --- | --- | --- | --- | --- |
| 1 | 0.08 to 0.75 | 0.99 | 0.90 | 0.995 | Te 77% |
| 2 | 0.14 to 0.84 | 1.46 | 0.71 | 0.999 | Te 77% |
| 3 | 0.25 to 0.95 | 1.44 | 0.82 | 0.999 | Te 79% |
| 4 | 0.60 to 0.99 | 1.47 | 0.73 | 0.998 | Te 82% |
| 5 | 0.69 to 1.03 | 1.82 | 0.60 | 0.998 | Te 87% |
| 6 | 0.85 to 1.08 | 2.13 | 0.62 | 0.998 | Te 89% |
| 7 | 0.93 to 1.17 | 1.47 | 0.71 | 0.998 | Te 87% |
| 8 | 0.99 to 1.22 | 1.20 | 0.71 | 0.997 | Te 85% |
| 9 | 1.04 to 1.31 | 1.13 | 0.85 | 0.997 | Te 84% |
| 10 | 1.16 to 1.39 | 0.50 | 0.66 | 0.997 | Te 84% |
| 11 | 1.22 to 1.44 | 0.49 | 0.46 | 0.996 | Te 81% |
| 12 | 1.31 to 1.49 | 0.67 | 0.35 | 0.996 | Te 81% |
| 13 | 1.40 to 1.56 | 0.44 | 0.30 | 0.995 | Te 80% |
| 14 | 1.47 to 1.61 | 0.36 | 0.24 | 0.995 | Te 81% |
| 15 | 1.51 to 1.67 | 0.35 | 0.27 | 0.995 | Te 80% |
| 16 | 1.54 to 1.71 | 0.43 | 0.28 | 0.994 | Te 82% |
| 17 | 1.59 to 1.77 | 0.43 | 0.27 | 0.994 | Te 81% |
| 18 | 1.63 to 1.80 | 0.47 | 0.28 | 0.994 | Te 80% |
| 19 | 1.70 to 1.85 | 0.49 | 0.23 | 0.993 | Te 80% |
| 20 | 1.76 to 1.92 | 0.58 | 0.26 | 0.993 | Te 81% |
| 21 | 1.83 to 1.97 | 0.61 | 0.33 | 0.992 | Te 81% |
| 22 | 1.87 to 2.03 | 0.83 | 0.33 | 0.992 | Te 81% |
| 23 | 1.91 to 2.08 | 0.53 | 0.39 | 0.992 | Te 82% |
| 24 | 1.96 to 2.13 | 0.33 | 0.36 | 0.991 | Te 83% |
| 25 | 2.05 to 2.19 | 0.25 | 0.20 | 0.991 | Te 81% |
| 26 | 2.10 to 2.24 | 0.25 | 0.17 | 0.990 | Te 81% |
| 27 | 2.14 to 2.27 | 0.20 | 0.15 | 0.990 | Te 80% |
| 28 | 2.18 to 2.30 | 0.23 | 0.17 | 0.989 | Te 81% |
| 29 | 2.21 to 2.34 | 0.27 | 0.13 | 0.989 | Te 82% |
| 30 | 2.25 to 2.39 | 0.28 | 0.16 | 0.989 | Te 82% |
| 31 | 2.28 to 2.41 | 0.20 | 0.15 | 0.988 | Te 80% |
| 32 | 2.31 to 2.45 | 0.18 | 0.21 | 0.988 | Te 81% |
| 33 | 2.36 to 2.47 | 0.22 | 0.13 | 0.988 | Te 82% |
| 34 | 2.39 to 2.51 | 0.27 | 0.16 | 0.987 | Te 83% |
| 35 | 2.42 to 2.54 | 0.28 | 0.17 | 0.987 | Te 82% |
| 36 | 2.47 to 2.58 | 0.31 | 0.15 | 0.987 | Te 83% |
| 37 | 2.51 to 2.62 | 0.30 | 0.15 | 0.986 | Te 83% |
| 38 | 2.54 to 2.66 | 0.43 | 0.13 | 0.986 | Te 82% |
| 39 | 2.58 to 2.72 | 0.45 | 0.12 | 0.985 | Te 84% |
| 40 | 2.62 to 2.78 | 0.51 | 0.11 | 0.985 | Te 82% |
| 41 | 2.68 to 2.82 | 0.53 | 0.10 | 0.984 | Te 81% |
| 42 | 2.77 to 2.86 | 0.49 | 0.10 | 0.983 | Te 81% |
| 43 | 2.80 to 2.89 | 0.47 | 0.14 | 0.983 | Te 81% |
| 44 | 2.86 to 2.94 | 0.48 | 0.12 | 0.982 | Te 75% |
| 45 | 2.90 to 2.99 | 0.50 | 0.13 | 0.982 | Te 78% |
| 46 | 2.93 to 3.04 | 0.53 | 0.17 | 0.981 | Te 79% |
| 47 | 2.99 to 3.09 | 0.47 | 0.15 | 0.981 | Te 78% |
| 48 | 3.05 to 3.13 | 0.32 | 0.16 | 0.980 | Te 72% |
| 49 | 3.09 to 3.18 | 0.37 | 0.11 | 0.979 | Te 73% |
| 50 | 3.15 to 3.21 | 0.27 | 0.13 | 0.979 | Te 76% |
| 51 | 3.19 to 3.25 | 0.39 | 0.09 | 0.978 | Te 79% |
| 52 | 3.22 to 3.30 | 0.33 | 0.13 | 0.978 | Te 75% |
| 53 | 3.25 to 3.35 | 0.39 | 0.14 | 0.977 | Te 77% |
| 54 | 3.31 to 3.36 | 0.37 | 0.17 | 0.977 | Te 80% |
| 55 | 3.34 to 3.43 | 0.43 | 0.18 | 0.976 | Te 79% |
| 56 | 3.39 to 3.47 | 0.44 | 0.09 | 0.975 | Te 87% |
| 57 | 3.46 to 3.51 | 0.44 | 0.09 | 0.975 | Te 86% |
| 58 | 3.49 to 3.58 | 0.36 | 0.12 | 0.974 | Te 89% |
| 59 | 3.54 to 3.61 | 0.20 | 0.23 | 0.973 | Te 86% |
| 60 | 3.60 to 3.66 | −0.14 | 0.22 | 0.973 | Te 89% |
| 61 | 3.64 to 3.70 | 0.44 | 0.08 | 0.972 | Te 92% |
| 62 | 3.67 to 3.74 | 0.49 | 0.12 | 0.971 | Te 90% |
| 63 | 3.70 to 3.79 | 0.55 | 0.15 | 0.971 | Te 87% |
| 64 | 3.82 to 3.94 | 0.46 | 0.08 | 0.969 | Te 93% |
| 65 | 3.85 to 4.00 | 0.66 | 0.16 | 0.967 | Te 92% |
| 66 | 3.91 to 4.03 | 0.75 | 0.24 | 0.967 | Te 88% |
| 67 | 3.99 to 4.10 | 0.67 | 0.19 | 0.966 | Te 82% |
| 68 | 4.06 to 4.15 | 0.85 | 0.27 | 0.965 | Te 83% |
| 69 | 4.13 to 4.21 | 0.62 | 0.13 | 0.964 | Te 79% |
| 70 | 4.27 to 4.33 | 0.47 | 0.10 | 0.962 | Te 74% |
| 71 | 4.33 to 4.41 | 0.58 | 0.16 | 0.960 | Te 81% |
| 72 | 4.41 to 4.50 | 0.41 | 0.14 | 0.959 | Te 77% |
| 73 | 4.46 to 4.53 | 0.51 | 0.12 | 0.958 | Te 73% |
| 74 | 4.55 to 4.66 | 0.44 | 0.15 | 0.956 | Te 63% |
| 75 | 4.71 to 4.77 | 0.28 | 0.06 | 0.953 | Ta 51% |
| 76 | 4.81 to 4.94 | 0.23 | 0.13 | 0.951 | Te 56% |
| 77 | 4.92 to 5.02 | 0.40 | 0.03 | 0.949 | Ta 58% |
| 78 | 5.07 to 5.16 | 0.39 | 0.03 | 0.946 | Ta 56% |
| 79 | 5.24 to 5.28 | 0.22 | 0.17 | 0.943 | Ta 43% |
| 80 | 5.28 to 5.33 | 0.11 | 0.12 | 0.942 | Te 58% |
| 81 | 5.33 to 5.35 | −0.05 | 0.14 | 0.941 | Te 81% |
| 82 | 5.35 to 5.39 | 0.21 | 0.02 | 0.941 | Ta 53% |
| 83 | 5.39 to 5.41 | 0.22 | 0.05 | 0.940 | Te 75% |
| 84 | 5.42 to 5.45 | 0.24 | 0.09 | 0.939 | Ta 61% |
| 85 | 5.48 to 5.58 | 0.19 | 0.09 | 0.938 | Ta 71% |
| 86 | 5.65 to 5.66 | 0.38 | 0.02 | 0.935 | Ta 57% |
| 87 | 5.68 to 5.71 | −0.11 | 0.16 | 0.933 | Ta 58% |
| 88 | 5.74 to 5.91 | −0.24 | 0.22 | 0.931 | Ta 62% |
| 89 | 5.92 to 5.98 | −0.51 | 0.11 | 0.928 | Ta 56% |
| 90 | 6.11 to 6.13 | 0.53 | 0.07 | 0.924 | Al 68% |
| 91 | 6.23 to 6.37 | 0.10 | 0.16 | 0.919 | N 34% |
| 92 | 6.38 to 6.55 | 0.15 | 0.13 | 0.916 | Te 34% |
| 93 | 6.72 to 6.73 | 0.31 | 0.01 | 0.909 | Te 56% |
| 94 | 7.06 to 7.14 | 0.25 | 0.01 | 0.899 | Al 43% |
| 95 | 7.11 to 7.23 | 0.22 | 0.01 | 0.897 | Al 51% |
| 96 | 7.35 to 7.37 | 0.33 | 0.02 | 0.892 | Al 66% |
| 97 | 7.65 to 7.71 | 0.52 | 0.03 | 0.883 | Al 83% |
| 98 | 7.78 to 7.83 | 0.75 | 0.03 | 0.880 | Al 69% |
| 99 | 7.98 to 8.12 | 0.54 | 0.09 | 0.873 | Al 75% |
| 100 | 8.16 to 8.34 | 0.48 | 0.02 | 0.867 | Al 81% |
| 101 | 8.39 to 8.56 | 0.36 | 0.04 | 0.860 | Al 78% |
| 102 | 8.71 to 8.74 | 0.59 | 0.01 | 0.852 | Al 83% |
| 103 | 8.77 to 8.90 | 0.39 | 0.04 | 0.848 | Al 82% |
| 104 | 9.02 to 9.14 | 0.57 | 0.08 | 0.841 | Al 79% |
| 105 | 9.04 to 9.24 | 0.42 | 0.09 | 0.839 | Al 84% |
| 106 | 9.06 to 9.31 | 0.42 | 0.03 | 0.838 | Al 81% |
| 107 | 9.23 to 9.45 | 0.31 | 0.05 | 0.833 | Al 54% |
| 108 | 9.30 to 9.52 | 0.47 | 0.13 | 0.830 | Al 54% |
| 109 | 9.42 to 9.58 | 0.45 | 0.09 | 0.828 | Al 84% |
| 110 | 9.61 to 9.69 | 0.43 | 0.15 | 0.823 | Al 83% |
| 111 | 9.84 to 9.96 | 0.32 | 0.04 | 0.815 | Al 87% |
| 112 | 9.90 to 10.00 | 0.39 | 0.03 | 0.813 | Al 89% |
| 113 | 10.07 to 10.11 | 0.11 | 0.12 | 0.808 | Al 86% |
| 114 | 10.11 to 10.21 | 0.29 | 0.13 | 0.806 | Al 88% |
| 115 | 10.27 to 10.44 | 0.41 | 0.07 | 0.800 | Al 86% |
| 116 | 10.38 to 10.48 | 0.49 | 0.05 | 0.797 | Al 84% |
| 117 | 10.53 to 10.57 | 1.19 | 0.07 | 0.793 | Al 59% |
| 118 | 10.68 to 10.71 | 1.28 | 0.25 | 0.788 | N 47% |
| 119 | 10.72 to 10.90 | 0.31 | 0.14 | 0.784 | Al 81% |
| 120 | 10.75 to 11.01 | 0.26 | 0.08 | 0.781 | Al 81% |
| 121 | 10.89 to 11.23 | 0.14 | 0.05 | 0.775 | Al 87% |
| 122 | 10.95 to 11.34 | 0.18 | 0.01 | 0.772 | Al 90% |
| 123 | 15.59 to 15.73 | 0.23 | 0.00 | 0.608 | Al 98% |
| 124 | 16.03 to 16.23 | 0.22 | 0.00 | 0.590 | Al 99% |
| 125 | 17.29 to 17.38 | −0.04 | 0.02 | 0.546 | N 97% |
| 126 | 18.09 to 18.17 | −0.22 | 0.02 | 0.518 | N 98% |
| 127 | 20.74 to 20.77 | 0.40 | 0.04 | 0.429 | N 97% |
| 128 | 20.89 to 20.99 | 0.44 | 0.04 | 0.423 | N 97% |
| 129 | 24.14 to 24.17 | 0.10 | 0.00 | 0.327 | N 74% |
| 130 | 24.76 to 25.07 | 0.11 | 0.01 | 0.307 | N 73% |
| 131 | 27.22 to 27.27 | 0.31 | 0.00 | 0.249 | N 79% |
| 132 | 27.63 to 27.90 | 0.29 | 0.01 | 0.238 | N 79% |

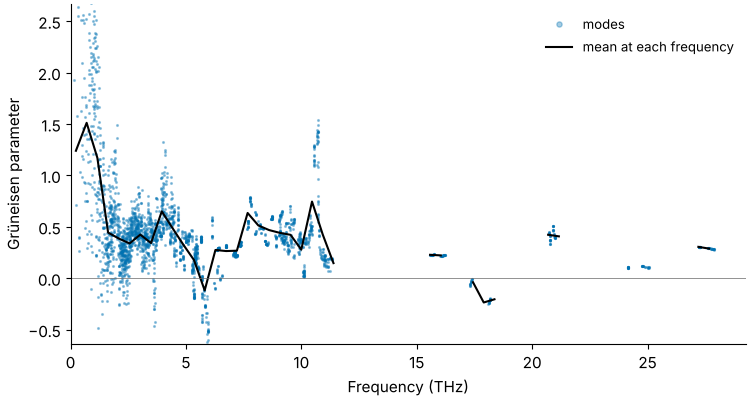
The volume Grüneisen parameters of 2,500 modes of S3 picked at random from the mesh, of which 16 lie outside the plot. A positive one softens as the crystal swells. Modes with a negative one hold 6.7% of the heat capacity at 300 K.

#### Expansion to first order

Warming at a fixed cell builds up a thermal pressure, positive in compression, whose slope with temperature is Σ c·γᵢ/V over the modes, where c is a mode's heat capacity. Letting the cell yield turns that into α = S·Σ c·γ/V. At 300 K, Cv = 2.7022 k per atom and V = 29.247 Å³ per atom, so Cv/V = 1.2756 MPa/K.

| Direction | γ, weighted by heat capacity | Thermal pressure's slope (MPa/K) | α (10⁻⁶/K) |
| --- | --- | --- | --- |
| xx | 0.360 | 0.459 | 6.42 |
| yy | 0.457 | 0.583 | 28.90 |
| zz | 0.558 | 0.711 | −0.33 |
| yz | 0.238 | 0.304 | 12.59 |
| xz | 0.098 | 0.126 | 36.29 |
| xy | −0.046 | −0.059 | −53.68 |

The first three add up to a volume coefficient of 35.0×10⁻⁶/K, and the shears are engineering strains. The tensor's principal values are −25.4, 13.1, 47.3×10⁻⁶/K. Zero-point motion alone swells the static cell by 0.30% in volume. The heat capacity at constant pressure adds T·V·α·C·α, which is 0.0198 k per atom at 300 K.

| T (K) | γ = αBV/Cv | α along a (10⁻⁶/K) | along b | along c | α volume | Volume over the static one (%) | Cp (J/(K mol of atoms)) |
| --- | --- | --- | --- | --- | --- | --- | --- |
| 30 | 0.907 | 1.44 | 16.72 | 0.31 | 17.13 | 0.322 | 4.888 |
| 40 | 0.747 | 2.10 | 20.28 | −0.29 | 20.65 | 0.341 | 7.156 |
| 50 | 0.656 | 2.62 | 22.65 | −0.70 | 23.14 | 0.363 | 9.134 |
| 75 | 0.542 | 3.58 | 26.07 | −1.32 | 27.01 | 0.426 | 12.914 |
| 100 | 0.490 | 4.30 | 28.12 | −1.86 | 29.36 | 0.497 | 15.543 |
| 125 | 0.461 | 4.87 | 29.58 | −2.38 | 30.97 | 0.573 | 17.430 |
| 150 | 0.443 | 5.30 | 30.65 | −2.81 | 32.12 | 0.652 | 18.819 |
| 200 | 0.422 | 5.89 | 32.04 | −3.43 | 33.58 | 0.816 | 20.680 |
| 250 | 0.410 | 6.24 | 32.86 | −3.81 | 34.44 | 0.986 | 21.846 |
| 300 | 0.403 | 6.46 | 33.39 | −4.05 | 34.98 | 1.160 | 22.632 |
| 350 | 0.398 | 6.60 | 33.74 | −4.21 | 35.35 | 1.336 | 23.189 |
| 400 | 0.394 | 6.71 | 33.99 | −4.32 | 35.61 | 1.513 | 23.601 |
| 450 | 0.392 | 6.78 | 34.17 | −4.40 | 35.81 | 1.692 | 23.914 |
| 500 | 0.390 | 6.83 | 34.31 | −4.45 | 35.95 | 1.871 | 24.160 |
| 600 | 0.387 | 6.90 | 34.50 | −4.53 | 36.15 | 2.232 | 24.519 |

Under 30 K the mesh is too coarse for the few modes that count. By 700 K the strain from warming has passed 1.7% in the mean or 3% in one direction, and a theory of first order gives no value.

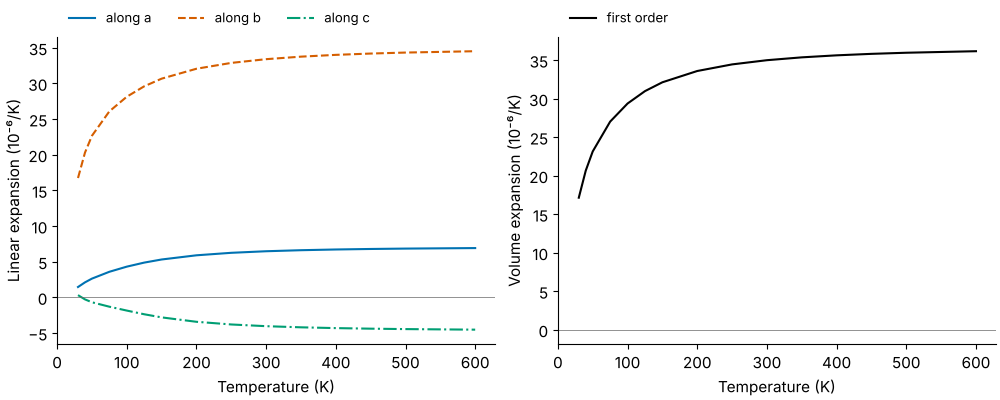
The coefficients of thermal expansion of S3, along the conventional cell's axes to first order (left) and of its volume (right). The first-order curves end before the strain from warming passes 1.7% in the mean or 3% in one direction.

#### The quasi-harmonic approximation over volume

At each of these volumes the cell's shape and the atoms were relaxed in the static potential, and the phonons were calculated again. Energies are in meV per atom, the static one being measured from the static minimum.

| Change (%) | Volume (Å³/atom) | Static energy | Static pressure (GPa) | Lowest mode (THz) | Mean (THz) | Phonons' free energy at 0 K | 300 K | 600 K | 900 K | In the fit |
| --- | --- | --- | --- | --- | --- | --- | --- | --- | --- | --- |
| −3.5 | 28.224 | 0.49 | 0.510 | 0.11 | 5.969 | 37.03 | −24.26 | −163.49 | −341.76 | no |
| −2.0 | 28.662 | −0.47 | 0.201 | 0.11 | 5.946 | 36.89 | −24.77 | −164.48 | −343.23 | no |
| −1.0 | 28.955 | −0.67 | 0.030 | 0.10 | 5.934 | 36.81 | −25.05 | −165.01 | −344.01 | no |
| 0.0 | 29.247 | 0.00 | 0.000 | 0.08 | 5.930 | 36.79 | −25.22 | −165.32 | −344.48 | no |
| 1.0 | 29.540 | 0.10 | −0.124 | 0.07 | 5.918 | 36.72 | −25.52 | −165.91 | −345.35 | no |
| 2.0 | 29.832 | 0.45 | −0.252 | 0.07 | 5.909 | 36.66 | −25.69 | −166.23 | −345.82 | no |
| 3.5 | 30.271 | 1.36 | −0.412 | 0.07 | 5.898 | 36.59 | −25.91 | −166.66 | −346.46 | no |
| 5.0 | 30.710 | 1.53 | −0.652 | 0.10 | 5.885 | 36.51 | −26.02 | −166.86 | −346.76 | no |
| 7.0 | 31.295 | 4.24 | −0.821 | 0.09 | 5.867 | 36.40 | −26.43 | −167.64 | −347.92 | no |
| 9.5 | 32.026 | 8.30 | −0.941 | 0.08 | 5.849 | 36.28 | −26.94 | −168.63 | −349.40 | no |

Modes that are imaginary or under 0.1 THz are left out of the sums, and take their entropy with them. So the fit uses the longest run of volumes round the static one in which a real lowest mode keeps a third of its frequency, the share that is left out changes by under 0.05%, the cell relaxed, and the results lie on smooth curves.

Fewer than five volumes remain, or the least free energy lies outside them even at 0 K, so this route gives no value.

#### Error bars

The first-order calculation was repeated with a supercell of 616 atoms, a mesh of 8×6×4 and strains of ±1.0%. Its lowest mode is 0.11 THz. At 300 K the two runs give the following.

| Run | α along a (10⁻⁶/K) | along b | along c | α volume | γ = αBV/Cv | Static B (GPa) | Cp (J/(K mol of atoms)) | Entropy (J/(K mol of atoms)) |
| --- | --- | --- | --- | --- | --- | --- | --- | --- |
| Main | 6.46 | 33.39 | −4.05 | 34.98 | 0.40 | 14.69 | 22.63 | 36.10 |
| Repeated | −2.22 | −8.47 | 20.85 | 13.48 | 0.12 | 11.05 | 22.60 | 36.10 |

| Value | Source | Arithmetic | Change |
| --- | --- | --- | --- |
| Volume expansion, first order (10⁻⁶/K) | supercell, mesh and strain | 13.48 − 34.98 | −21.50 |
| Grüneisen parameter, αBV/Cv | supercell, mesh and strain | 0.12 − 0.40 | −0.28 |
| Cp (J/(K mol of atoms)) | supercell, mesh and strain | 22.60 − 22.63 | −0.03 |
| Cp (J/(K mol of atoms)) | the expansion's bar | 2 × 21.50/85.80 × 0.16, which is Cp − Cv; 85.80 is the sum of the principal expansions without their signs | 0.08 |
| Vibrational entropy (J/(K mol of atoms)) | supercell, mesh and strain | 36.10 − 36.10 | 0.00 |
| Static bulk modulus (GPa) | supercell, mesh and strain | 11.05 − 14.69 | −3.64 |

A value's bar is the root of the sum of the squares of its changes, and at least one in the last place that is printed.

### The polymorph's values

| At 300 K | Value | Error bar | The bar covers |
| --- | --- | --- | --- |
| Volume expansion, first order (10⁻⁶/K) | 35.0 | ±21.5 | supercell, mesh and strain |
| Grüneisen parameter, αBV/Cv | 0.40 | ±0.28 | supercell, mesh and strain |
| Cp (J/(K mol of atoms)) | 22.63 | ±0.09 | supercell, mesh and strain; the expansion's bar |
| Vibrational entropy (J/(K mol of atoms)) | 36.10 | ±0.01 | supercell, mesh and strain |
| Static bulk modulus (GPa) | 14.7 | ±3.6 | supercell, mesh and strain |
| Cp (J/(g K)) | 0.223 | ±0.001 | supercell, mesh and strain; the expansion's bar |
| Debye temperature of the hot limit, from the mean square frequency (K) | 496 | not calculated | nothing |

The linear expansion of S3 at 300 K, to first order and in 10⁻⁶/K, is:

| Run | Along a | Along b | Along c | Least principal value | Middle | Greatest |
| --- | --- | --- | --- | --- | --- | --- |
| Main | 6.5 | 33.4 | −4.0 | −25.4 | 13.1 | 47.3 |
| Repeated with other settings | −2.2 | −8.5 | 20.8 | −36.1 | 12.5 | 37.1 |

No bar covers anharmonicity beyond the quasi-harmonic level or the functional's error. The two runs' linear values differ by over half of their range, so the anisotropy isn't resolved. For S3 the route over volume gave too little to compare with, so the expansion's bar lacks the two theories' difference, which may be its largest part. No separate long-range electric term is added to the phonons, so the splitting of longitudinal from transverse optical modes is missing at Γ and rough near it. Values above room temperature assume that the phase survives.

## Inelastic neutron scattering of polymorph S3

The phonons here are calculated in the learned interatomic potential that was used for the structure search.

A neutron that creates a phonon loses that phonon's energy, so the scattering at each momentum transfer Q maps the spectrum. For one mode of angular frequency ω and eigenvector e, the strength is |Σ b·exp(−Q·U·Q/2)·(Q·e)/√m|²·(n + 1)·ħ/(2ω). Σ runs over the primitive cell's N atoms, b is the natural element's coherent scattering length in pymatgen's table, U the atom's mean square displacement, m its mass and n the mode's occupation. The dynamical matrix is taken at Q with the atoms' positions in its phases, so e already holds the phase factor through which the atoms interfere. S(Q, E) is the sum of the strengths in an energy bin, averaged over the directions of Q, and divided by N and by the bin's width. Modes under 0.1 THz are left out.

### Polymorph S3

The phonons are the learned potential's, from a supercell of 1452 atoms. In each of 40 shells of Q, 0.25 1/Å thick, 100 vectors were drawn at random. The table gives S(Q, E) in thousandths of fm² per meV and atom, averaged over ranges of Q in 1/Å. Empty rows are skipped. Below the optical modes the scattering comes from few of the vectors, and is the least sure. Warming fills the low modes, but its thermal factor also weakens every one-phonon line, so the warm spectrum can lie under the cold one at high energies.

| Energy (meV) | 20 K, Q 0 to 2 | 20 K, Q 2 to 4 | 20 K, Q 4 to 6 | 20 K, Q 6 to 8 | 20 K, Q 8 to 10 | 300 K, Q 2 to 10 |
| --- | --- | --- | --- | --- | --- | --- |
| 0.0 to 2.6 | 5.1 | 27.1 | 59.4 | 132.9 | 195.6 | 569.0 |
| 2.6 to 5.2 | 4.6 | 40.9 | 101.6 | 190.1 | 283.4 | 430.3 |
| 5.2 to 7.8 | 2.9 | 30.6 | 82.4 | 145.6 | 219.1 | 262.8 |
| 7.8 to 10.4 | 2.9 | 31.9 | 80.1 | 145.0 | 217.1 | 205.3 |
| 10.4 to 13.0 | 1.9 | 21.2 | 55.2 | 99.8 | 152.4 | 122.4 |
| 13.0 to 15.6 | 1.8 | 17.1 | 43.8 | 82.1 | 125.9 | 89.2 |
| 15.6 to 18.3 | 1.1 | 7.5 | 19.9 | 37.4 | 57.4 | 34.9 |
| 18.3 to 20.9 | 0.8 | 4.8 | 12.6 | 24.0 | 36.4 | 21.7 |
| 20.9 to 23.5 | 1.4 | 7.6 | 19.5 | 35.9 | 54.5 | 27.9 |
| 23.5 to 26.1 | 1.4 | 8.0 | 18.4 | 35.0 | 48.9 | 24.8 |
| 26.1 to 28.7 | 1.1 | 6.8 | 16.0 | 29.8 | 39.7 | 19.8 |
| 28.7 to 31.3 | 1.8 | 10.1 | 29.7 | 49.6 | 72.2 | 30.9 |
| 31.3 to 33.9 | 0.8 | 4.5 | 12.4 | 24.4 | 31.1 | 14.0 |
| 33.9 to 36.5 | 0.5 | 3.2 | 8.0 | 15.0 | 21.3 | 8.7 |
| 36.5 to 39.1 | 1.6 | 10.4 | 27.3 | 48.6 | 71.0 | 29.9 |
| 39.1 to 41.7 | 0.6 | 4.2 | 11.5 | 20.6 | 29.7 | 11.7 |
| 41.7 to 44.3 | 1.6 | 10.2 | 26.1 | 43.9 | 67.2 | 26.9 |
| 44.3 to 46.9 | 0.5 | 4.0 | 10.8 | 19.3 | 30.3 | 10.6 |
| 62.6 to 65.2 | 0.1 | 0.4 | 1.1 | 1.9 | 2.8 | 0.9 |
| 65.2 to 67.8 | 0.1 | 0.4 | 1.0 | 1.8 | 2.6 | 0.8 |
| 70.4 to 73.0 | 0.8 | 4.4 | 12.8 | 21.4 | 31.8 | 13.1 |
| 73.0 to 75.6 | 0.6 | 4.6 | 11.3 | 20.2 | 30.4 | 12.0 |
| 83.5 to 86.1 | 0.5 | 3.8 | 10.2 | 20.2 | 28.3 | 11.0 |
| 86.1 to 88.7 | 0.6 | 3.9 | 9.7 | 17.6 | 27.5 | 10.3 |
| 99.1 to 101.7 | 0.4 | 2.7 | 6.7 | 11.9 | 17.9 | 5.6 |
| 101.7 to 104.3 | 0.4 | 2.6 | 6.2 | 11.5 | 16.6 | 5.4 |
| 112.2 to 114.8 | 0.5 | 3.7 | 9.6 | 16.7 | 26.3 | 7.3 |
| 114.8 to 117.4 | 0.2 | 1.2 | 2.6 | 5.0 | 8.2 | 2.2 |

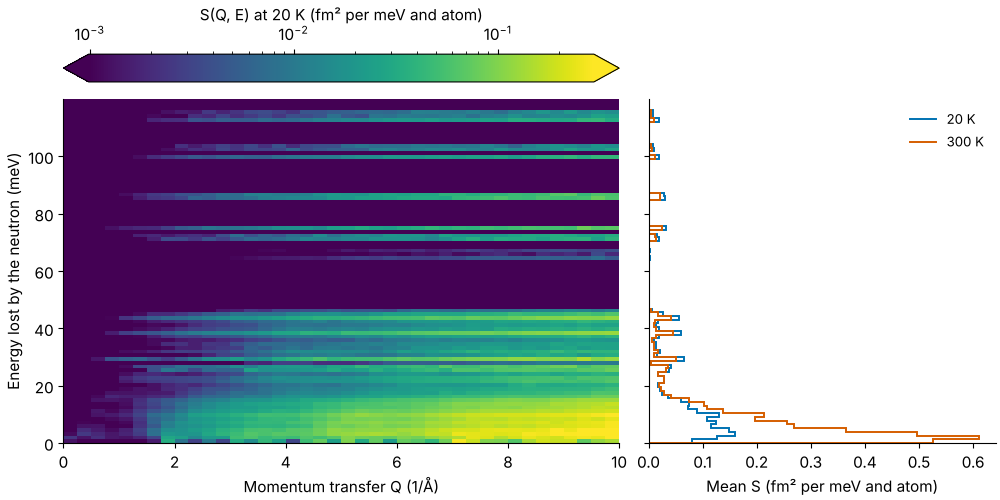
The coherent one-phonon scattering by a powder of S3 at 20 K (left, on a logarithmic scale), and its mean over Q from 2 to 10 1/Å at two temperatures (right). The speckle comes from sampling 100 vectors in each shell of Q.

These are the peaks of the mean spectrum at 20 K. A peak is a bin, 1.30 meV wide, that stands over three combined standard errors above the dip between it and any higher one. The search starts after the first bin that lies wholly above 0.1 THz, and at most the ten highest are listed.

| Energy (meV) | THz | S (fm² per meV and atom) | Standard error of S over ten batches of directions |
| --- | --- | --- | --- |
| 3.3 | 0.79 | 0.1592 | ±0.0046 |
| 7.2 | 1.73 | 0.1242 | ±0.0013 |
| 9.8 | 2.36 | 0.1298 | ±0.0011 |
| 22.8 | 5.52 | 0.0294 | ±0.0003 |
| 26.7 | 6.46 | 0.0414 | ±0.0013 |
| 29.3 | 7.09 | 0.0656 | ±0.0017 |
| 38.5 | 9.30 | 0.0593 | ±0.0012 |
| 43.7 | 10.56 | 0.0558 | ±0.0006 |
| 75.0 | 18.13 | 0.0332 | ±0.0008 |
| 85.4 | 20.65 | 0.0312 | ±0.0006 |

### Limits

The bars cover the sampling alone. Incoherent scattering, absorption, scattering by several phonons and the modes' widths are left out, as is which Q and E an instrument can reach. No separate long-range electric term is added to the phonons, so the splitting of longitudinal from transverse optical modes is missing at Γ and rough near it.

## Local structure and the atoms' vibrations of polymorph S3

The phonons here are calculated in the learned interatomic potential that was used for the structure search.

Total scattering and X-ray absorption fine structure see distances between atoms, blurred by vibration. Neighbours tend to move together, so the blur is less than their separate motions would give. For two atoms joined by the unit vector d, the mean square relative displacement is σ² = d·U₁·d + d·U₂·d − 2⟨(d·u₁)(d·u₂)⟩, where U is an atom's own mean square displacement and the last term is summed over all the phonons with their phases.

### Polymorph S3

The phonons are the learned potential's, from a supercell of 1452 atoms and a mesh of 10×8×6 wave vectors. Distances are those of its static structure, with no thermal expansion.

#### Near contacts

Each row is a set of contacts that symmetry makes equal, in the first shell of its two elements. Two elements are listed if their shortest distance is within 1.25 times the larger of their nearest-neighbour distances. A shell ends at the widest gap in their distances that begins within 1.35 times the shortest. σ² is in Å². The last column is the share of the two atoms' separate motion at 300 K that their moving together removes.

| Pair | Length (Å) | In the primitive cell | σ² at 20 K | σ² at 100 K | σ² at 200 K | σ² at 300 K | σ² at 450 K | σ² at 600 K | Correlation |
| --- | --- | --- | --- | --- | --- | --- | --- | --- | --- |
| Al–N | 1.780 | 1 | 0.0022 | 0.0022 | 0.0023 | 0.0024 | 0.0027 | 0.0032 | 93% |
| Al–N | 1.787 | 1 | 0.0023 | 0.0023 | 0.0023 | 0.0025 | 0.0028 | 0.0033 | 93% |
| Al–N | 1.789 | 1 | 0.0022 | 0.0023 | 0.0023 | 0.0024 | 0.0028 | 0.0032 | 93% |
| Al–N | 1.792 | 1 | 0.0023 | 0.0023 | 0.0023 | 0.0025 | 0.0028 | 0.0033 | 92% |
| Al–N | 1.793 | 1 | 0.0023 | 0.0023 | 0.0024 | 0.0025 | 0.0029 | 0.0033 | 89% |
| Al–N | 1.804 | 1 | 0.0024 | 0.0024 | 0.0024 | 0.0026 | 0.0030 | 0.0035 | 88% |
| Ta–N | 1.996 | 1 | 0.0021 | 0.0022 | 0.0024 | 0.0027 | 0.0034 | 0.0042 | 83% |
| Ta–N | 1.997 | 1 | 0.0021 | 0.0022 | 0.0024 | 0.0027 | 0.0034 | 0.0042 | 84% |
| Ta–N | 2.000 | 1 | 0.0021 | 0.0022 | 0.0024 | 0.0027 | 0.0034 | 0.0041 | 83% |
| Ta–N | 2.010 | 1 | 0.0021 | 0.0022 | 0.0024 | 0.0028 | 0.0035 | 0.0044 | 83% |
| Ta–N | 2.115 | 1 | 0.0024 | 0.0025 | 0.0027 | 0.0032 | 0.0040 | 0.0050 | 85% |
| Ta–N | 2.134 | 1 | 0.0025 | 0.0026 | 0.0028 | 0.0033 | 0.0042 | 0.0052 | 81% |
| Ta–N | 2.238 | 1 | 0.0029 | 0.0032 | 0.0038 | 0.0048 | 0.0064 | 0.0082 | 68% |
| Ta–N | 2.240 | 1 | 0.0030 | 0.0032 | 0.0040 | 0.0050 | 0.0068 | 0.0087 | 65% |
| Al–Te | 2.541 | 1 | 0.0023 | 0.0025 | 0.0030 | 0.0039 | 0.0054 | 0.0070 | 86% |
| Al–Te | 2.541 | 1 | 0.0023 | 0.0025 | 0.0030 | 0.0039 | 0.0053 | 0.0069 | 84% |
| Al–Te | 2.562 | 1 | 0.0023 | 0.0024 | 0.0030 | 0.0038 | 0.0052 | 0.0067 | 82% |
| Al–Te | 2.566 | 1 | 0.0023 | 0.0025 | 0.0031 | 0.0040 | 0.0055 | 0.0071 | 87% |
| Al–Te | 2.569 | 1 | 0.0023 | 0.0024 | 0.0030 | 0.0038 | 0.0053 | 0.0068 | 83% |
| Al–Te | 2.569 | 1 | 0.0024 | 0.0025 | 0.0031 | 0.0040 | 0.0055 | 0.0071 | 84% |
| Al–Te | 2.570 | 1 | 0.0023 | 0.0024 | 0.0030 | 0.0039 | 0.0054 | 0.0069 | 87% |
| Al–Te | 2.573 | 1 | 0.0023 | 0.0025 | 0.0031 | 0.0040 | 0.0056 | 0.0072 | 83% |
| Al–Te | 2.583 | 1 | 0.0024 | 0.0025 | 0.0032 | 0.0041 | 0.0057 | 0.0074 | 90% |
| Al–Te | 2.589 | 1 | 0.0025 | 0.0026 | 0.0032 | 0.0042 | 0.0058 | 0.0075 | 82% |
| Al–Te | 2.596 | 1 | 0.0024 | 0.0026 | 0.0033 | 0.0043 | 0.0060 | 0.0077 | 82% |
| Al–Te | 2.597 | 1 | 0.0025 | 0.0026 | 0.0033 | 0.0043 | 0.0060 | 0.0077 | 82% |
| Al–Te | 2.598 | 1 | 0.0024 | 0.0026 | 0.0033 | 0.0044 | 0.0061 | 0.0079 | 88% |
| Al–Te | 2.601 | 1 | 0.0025 | 0.0026 | 0.0033 | 0.0043 | 0.0060 | 0.0078 | 80% |
| Al–Te | 2.602 | 1 | 0.0025 | 0.0026 | 0.0034 | 0.0044 | 0.0061 | 0.0079 | 80% |
| Al–Te | 2.604 | 1 | 0.0024 | 0.0026 | 0.0033 | 0.0043 | 0.0059 | 0.0077 | 82% |
| Al–Te | 2.608 | 1 | 0.0025 | 0.0027 | 0.0034 | 0.0044 | 0.0062 | 0.0080 | 86% |
| Al–Te | 2.613 | 1 | 0.0026 | 0.0028 | 0.0035 | 0.0046 | 0.0065 | 0.0084 | 86% |
| Al–Te | 2.616 | 1 | 0.0026 | 0.0028 | 0.0036 | 0.0047 | 0.0066 | 0.0086 | 79% |
| Al–Te | 2.623 | 1 | 0.0026 | 0.0028 | 0.0035 | 0.0046 | 0.0065 | 0.0084 | 81% |
| Al–Te | 2.625 | 1 | 0.0025 | 0.0027 | 0.0035 | 0.0046 | 0.0064 | 0.0083 | 81% |
| Al–Te | 2.630 | 1 | 0.0025 | 0.0027 | 0.0036 | 0.0047 | 0.0066 | 0.0086 | 82% |
| Al–Te | 2.642 | 1 | 0.0026 | 0.0028 | 0.0037 | 0.0048 | 0.0068 | 0.0088 | 81% |
| Al–Te | 2.644 | 1 | 0.0027 | 0.0030 | 0.0039 | 0.0051 | 0.0072 | 0.0094 | 86% |
| Al–Te | 2.650 | 1 | 0.0027 | 0.0030 | 0.0040 | 0.0053 | 0.0075 | 0.0098 | 88% |
| Al–Te | 2.652 | 1 | 0.0027 | 0.0029 | 0.0038 | 0.0051 | 0.0072 | 0.0093 | 82% |
| Al–Te | 2.654 | 1 | 0.0027 | 0.0030 | 0.0039 | 0.0052 | 0.0074 | 0.0096 | 81% |
| Al–Te | 2.655 | 1 | 0.0027 | 0.0030 | 0.0039 | 0.0052 | 0.0074 | 0.0096 | 80% |
| Al–Te | 2.669 | 1 | 0.0028 | 0.0031 | 0.0041 | 0.0055 | 0.0078 | 0.0101 | 81% |
| Al–Te | 2.675 | 1 | 0.0028 | 0.0031 | 0.0041 | 0.0055 | 0.0078 | 0.0102 | 79% |
| Al–Te | 2.684 | 1 | 0.0029 | 0.0033 | 0.0044 | 0.0059 | 0.0084 | 0.0110 | 84% |
| Al–Te | 2.691 | 1 | 0.0029 | 0.0032 | 0.0044 | 0.0059 | 0.0083 | 0.0109 | 79% |
| Al–Te | 2.782 | 1 | 0.0036 | 0.0043 | 0.0064 | 0.0088 | 0.0128 | 0.0168 | 78% |
| Al–Te | 2.865 | 1 | 0.0045 | 0.0061 | 0.0098 | 0.0140 | 0.0205 | 0.0271 | 71% |
| Te–Te | 2.770 | 1 | 0.0015 | 0.0017 | 0.0026 | 0.0037 | 0.0054 | 0.0071 | 94% |
| Te–Te | 2.771 | 1 | 0.0015 | 0.0018 | 0.0027 | 0.0037 | 0.0055 | 0.0072 | 90% |
| Te–Te | 2.800 | 1 | 0.0017 | 0.0022 | 0.0035 | 0.0050 | 0.0073 | 0.0096 | 82% |
| Te–Te | 2.883 | 1 | 0.0021 | 0.0029 | 0.0050 | 0.0072 | 0.0107 | 0.0141 | 80% |
| Ta–Te | 2.681 | 1 | 0.0011 | 0.0013 | 0.0020 | 0.0027 | 0.0039 | 0.0052 | 84% |
| Ta–Te | 2.718 | 1 | 0.0014 | 0.0020 | 0.0033 | 0.0048 | 0.0070 | 0.0093 | 85% |
| Ta–Te | 2.728 | 1 | 0.0013 | 0.0016 | 0.0024 | 0.0034 | 0.0050 | 0.0066 | 84% |
| Ta–Te | 2.729 | 1 | 0.0012 | 0.0014 | 0.0022 | 0.0031 | 0.0045 | 0.0059 | 87% |
| Ta–Te | 2.749 | 1 | 0.0013 | 0.0015 | 0.0023 | 0.0033 | 0.0048 | 0.0064 | 85% |
| Ta–Te | 2.751 | 1 | 0.0013 | 0.0016 | 0.0024 | 0.0034 | 0.0049 | 0.0065 | 85% |
| Ta–Te | 2.766 | 1 | 0.0013 | 0.0016 | 0.0026 | 0.0036 | 0.0053 | 0.0070 | 86% |
| Ta–Te | 2.775 | 1 | 0.0015 | 0.0019 | 0.0031 | 0.0045 | 0.0066 | 0.0087 | 80% |
| Ta–Te | 2.795 | 1 | 0.0014 | 0.0018 | 0.0029 | 0.0041 | 0.0060 | 0.0079 | 83% |
| Ta–Te | 2.796 | 1 | 0.0016 | 0.0021 | 0.0036 | 0.0051 | 0.0075 | 0.0099 | 71% |
| Ta–Te | 2.812 | 1 | 0.0015 | 0.0019 | 0.0030 | 0.0043 | 0.0063 | 0.0084 | 80% |
| Ta–Te | 2.832 | 1 | 0.0013 | 0.0016 | 0.0026 | 0.0036 | 0.0053 | 0.0070 | 77% |
| Ta–Te | 2.848 | 1 | 0.0013 | 0.0017 | 0.0026 | 0.0037 | 0.0054 | 0.0071 | 80% |
| Ta–Te | 2.853 | 1 | 0.0014 | 0.0018 | 0.0028 | 0.0040 | 0.0059 | 0.0078 | 77% |
| Ta–Te | 2.875 | 1 | 0.0017 | 0.0025 | 0.0042 | 0.0061 | 0.0091 | 0.0120 | 73% |
| Ta–Te | 2.881 | 1 | 0.0015 | 0.0020 | 0.0033 | 0.0047 | 0.0069 | 0.0091 | 71% |
| Ta–Te | 2.895 | 1 | 0.0015 | 0.0021 | 0.0034 | 0.0049 | 0.0071 | 0.0095 | 76% |
| Ta–Te | 2.899 | 1 | 0.0016 | 0.0022 | 0.0036 | 0.0052 | 0.0077 | 0.0102 | 77% |
| Ta–Te | 2.903 | 1 | 0.0017 | 0.0023 | 0.0039 | 0.0057 | 0.0084 | 0.0111 | 74% |
| Ta–Te | 2.908 | 1 | 0.0016 | 0.0022 | 0.0037 | 0.0054 | 0.0079 | 0.0105 | 74% |
| Ta–Te | 2.912 | 1 | 0.0016 | 0.0022 | 0.0036 | 0.0052 | 0.0076 | 0.0101 | 72% |
| Ta–Te | 2.926 | 1 | 0.0017 | 0.0025 | 0.0043 | 0.0062 | 0.0092 | 0.0122 | 70% |
| Ta–Te | 2.938 | 1 | 0.0017 | 0.0024 | 0.0041 | 0.0059 | 0.0087 | 0.0116 | 71% |
| Ta–Te | 2.983 | 1 | 0.0019 | 0.0030 | 0.0052 | 0.0076 | 0.0113 | 0.0150 | 70% |
| Ta–Te | 3.051 | 1 | 0.0018 | 0.0028 | 0.0049 | 0.0071 | 0.0105 | 0.0139 | 63% |
| Ta–Te | 3.059 | 1 | 0.0019 | 0.0029 | 0.0051 | 0.0075 | 0.0111 | 0.0147 | 63% |
| Ta–Te | 3.061 | 1 | 0.0019 | 0.0031 | 0.0054 | 0.0078 | 0.0116 | 0.0154 | 56% |
| Ta–Te | 3.085 | 1 | 0.0020 | 0.0033 | 0.0059 | 0.0086 | 0.0127 | 0.0169 | 53% |

Where a shell is narrow, a measurement sees its thermal σ² and the static variance of its lengths added together. By kind, and split at any gap of over 0.2 Å, these are:

| Pair | Contacts in the primitive cell | Mean length (Å) | Static variance (Å²) | Thermal σ² at 20 K (Å²) | At 300 K | Range of lengths (Å) | Range of σ² at 300 K |
| --- | --- | --- | --- | --- | --- | --- | --- |
| Al–N | 6 | 1.791 | 0.0001 | 0.0023 | 0.0025 | 1.780 to 1.804 | 0.0024 to 0.0026 |
| Ta–N | 8 | 2.091 | 0.0099 | 0.0024 | 0.0034 | 1.996 to 2.240 | 0.0027 to 0.0050 |
| Al–Te | 34 | 2.625 | 0.0041 | 0.0026 | 0.0050 | 2.541 to 2.865 | 0.0038 to 0.0140 |
| Te–Te | 4 | 2.806 | 0.0021 | 0.0017 | 0.0049 | 2.770 to 2.883 | 0.0037 to 0.0072 |
| Ta–Te | 28 | 2.865 | 0.0122 | 0.0015 | 0.0051 | 2.681 to 3.085 | 0.0027 to 0.0086 |

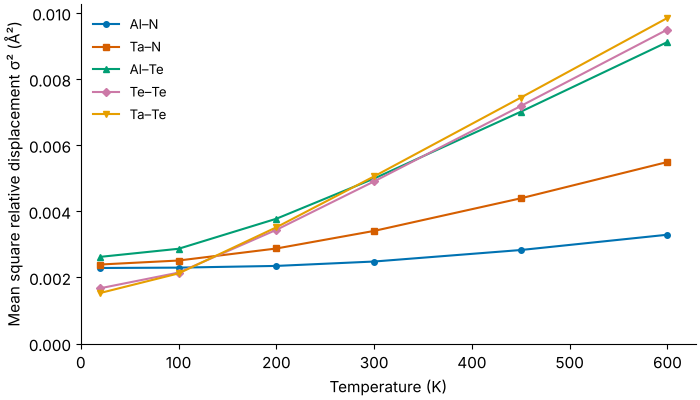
The mean σ² of each kind of near contact in S3. A stiff bond has a small value that rises slowly.

#### Pair distribution

Every pair within 13.5 Å adds a Gaussian of variance σ² at its distance. With ρᵢⱼ(r) the pairs of two elements per Å and per atom, each counted from both of its atoms, ρ the atoms per Å³ and w an element's weight, G(r) = Σ wᵢ·wⱼ·ρᵢⱼ(r)/(⟨w⟩²·r) − 4πr·ρ. Here ρ = 1/29.247. For X-rays w is taken as the atomic number, and for neutrons it is the natural element's scattering length in pymatgen's table. At 300 K, in 1/Å²:

| r (Å) | X-rays | neutrons |
| --- | --- | --- |
| 1.20 | −0.52 | −0.52 |
| 1.30 | −0.56 | −0.56 |
| 1.40 | −0.60 | −0.60 |
| 1.50 | −0.64 | −0.64 |
| 1.60 | −0.69 | −0.69 |
| 1.70 | −0.72 | −0.49 |
| 1.80 | −0.71 | 0.38 |
| 1.90 | −0.78 | −0.48 |
| 2.00 | −0.65 | 0.55 |
| 2.10 | −0.78 | −0.07 |
| 2.20 | −0.85 | −0.31 |
| 2.30 | −0.94 | −0.68 |
| 2.40 | −1.01 | −0.97 |
| 2.50 | −0.64 | −0.40 |
| 2.60 | 0.21 | 0.75 |
| 2.70 | 1.46 | 0.91 |
| 2.80 | 2.62 | 1.11 |
| 2.90 | 2.70 | 0.98 |
| 3.00 | 1.28 | 0.10 |
| 3.10 | 0.37 | −0.40 |
| 3.20 | −0.50 | −0.80 |
| 3.30 | −0.86 | −0.83 |
| 3.40 | −0.90 | −0.48 |
| 3.50 | −0.80 | −0.24 |
| 3.60 | −0.61 | 0.04 |
| 3.70 | −0.11 | 0.84 |
| 3.80 | 0.63 | 1.82 |
| 3.90 | 1.26 | 1.98 |
| 4.00 | 1.57 | 1.44 |
| 4.10 | 0.72 | 0.56 |
| 4.20 | 0.30 | 0.13 |
| 4.30 | 0.17 | −0.02 |
| 4.40 | 0.11 | 0.00 |
| 4.50 | 0.18 | 0.03 |
| 4.60 | 0.34 | 0.10 |
| 4.70 | 0.13 | −0.02 |
| 4.80 | −0.25 | −0.27 |
| 4.90 | −0.31 | −0.24 |
| 5.00 | −0.23 | −0.20 |
| 5.10 | −0.05 | −0.32 |
| 5.20 | 0.03 | −0.47 |
| 5.30 | 0.15 | −0.46 |
| 5.40 | 0.50 | −0.24 |
| 5.50 | 0.37 | −0.24 |
| 5.60 | −0.08 | −0.45 |
| 5.70 | −0.26 | −0.63 |
| 5.80 | −0.12 | −0.66 |
| 5.90 | −0.15 | −0.68 |
| 6.00 | −0.45 | −0.74 |
| 6.10 | −0.66 | −0.66 |
| 6.20 | −0.81 | −0.48 |
| 6.30 | −0.85 | −0.35 |
| 6.40 | −0.70 | −0.22 |
| 6.50 | −0.21 | 0.09 |
| 6.60 | 0.42 | 0.44 |
| 6.70 | 0.57 | 0.47 |
| 6.80 | 0.32 | 0.32 |
| 6.90 | 0.25 | 0.33 |
| 7.00 | 0.32 | 0.38 |
| 7.10 | 0.17 | 0.21 |
| 7.20 | 0.02 | −0.04 |
| 7.30 | 0.11 | −0.14 |
| 7.40 | 0.17 | −0.19 |
| 7.50 | 0.07 | −0.29 |
| 7.60 | −0.03 | −0.35 |
| 7.70 | 0.18 | −0.14 |
| 7.80 | 0.62 | 0.28 |
| 7.90 | 0.55 | 0.35 |
| 8.00 | 0.11 | 0.16 |

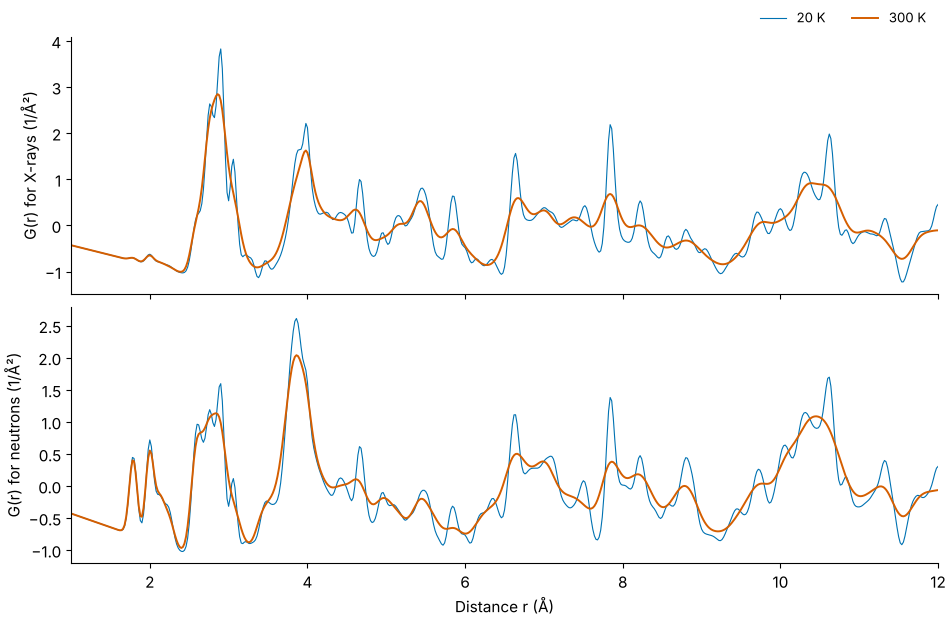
The reduced pair distribution function of S3 at 20 and 300 K, weighted for X-rays and for neutrons. The peaks' widths come from harmonic vibration alone, with no instrument's blur.

#### Kinetic energies and isotopes

An atom's kinetic energy K is half of its share of every mode's energy, and its mean force constant is its mass times its mean square angular frequency. K exceeds the classical 3kT/2 by an amount that, when hot, goes as the force constant over the mass, so among one element's sites the stiffest draws the heavy isotopes most. Modes too soft to count elsewhere are given their classical energy here. For a nominal isotope one unit heavier than the element's mean mass m, whether or not it has one, ln β = (K/kT − 3/2)/(m + 1), to first order in the mass. For the first site below at 300 K that is (58.593/25.852 − 1.5)/(14.01 + 1) = 51.08×10⁻³. Between two phases at equilibrium the difference of their 1000 ln β is the vibrational part of the fractionation, per thousand. In the heaviest elements the nucleus's size matters more.

| Element | Atoms | Nearest neighbour (Å) | K at 20 K (meV) | K at 300 K | K at 600 K | Force constant (N/m) | 1000 ln β at 300 K | At 600 K |
| --- | --- | --- | --- | --- | --- | --- | --- | --- |
| N | 1 | 1.996 | 48.473 | 58.593 | 88.454 | 251 | 51.08 | 14.05 |
| N | 1 | 1.780 | 52.294 | 63.994 | 92.271 | 349 | 65.00 | 18.96 |
| N | 1 | 1.997 | 49.124 | 58.774 | 88.525 | 252 | 51.54 | 14.14 |
| N | 1 | 1.787 | 51.843 | 63.488 | 91.917 | 340 | 63.69 | 18.51 |
| Al | 1 | 2.541 | 27.217 | 45.447 | 80.992 | 149 | 9.22 | 2.38 |
| Al | 1 | 2.562 | 27.910 | 45.781 | 81.169 | 156 | 9.68 | 2.50 |
| Al | 1 | 1.793 | 28.380 | 47.220 | 82.115 | 201 | 11.67 | 3.15 |
| Al | 1 | 1.787 | 30.230 | 47.846 | 82.443 | 216 | 12.54 | 3.38 |
| Al | 1 | 1.789 | 30.952 | 48.083 | 82.551 | 220 | 12.86 | 3.45 |
| Al | 1 | 2.541 | 27.894 | 45.766 | 81.160 | 156 | 9.66 | 2.49 |
| Al | 1 | 2.589 | 26.241 | 44.964 | 80.736 | 137 | 8.55 | 2.20 |
| Al | 1 | 1.804 | 29.235 | 47.338 | 82.146 | 202 | 11.83 | 3.17 |
| Al | 1 | 1.780 | 31.073 | 48.267 | 82.676 | 226 | 13.12 | 3.54 |
| Al | 1 | 1.792 | 30.351 | 47.768 | 82.379 | 212 | 12.43 | 3.33 |
| Te | 1 | 2.602 | 9.618 | 39.825 | 78.087 | 108 | 0.31 | 0.08 |
| Te | 1 | 2.569 | 10.351 | 39.995 | 78.174 | 126 | 0.37 | 0.09 |
| Te | 1 | 2.775 | 8.532 | 39.519 | 77.929 | 76 | 0.22 | 0.06 |
| Te | 1 | 2.601 | 9.968 | 39.923 | 78.137 | 118 | 0.34 | 0.09 |
| Te | 1 | 2.608 | 11.447 | 40.076 | 78.211 | 133 | 0.39 | 0.10 |
| Te | 1 | 2.796 | 11.097 | 39.943 | 78.142 | 119 | 0.35 | 0.09 |
| Te | 1 | 2.583 | 10.197 | 39.986 | 78.169 | 125 | 0.36 | 0.09 |
| Te | 1 | 2.691 | 9.487 | 39.780 | 78.062 | 103 | 0.30 | 0.08 |
| Te | 1 | 2.623 | 11.074 | 40.003 | 78.174 | 126 | 0.37 | 0.09 |
| Te | 1 | 2.729 | 11.696 | 40.136 | 78.241 | 139 | 0.41 | 0.10 |
| Te | 1 | 2.570 | 8.463 | 39.712 | 78.030 | 96 | 0.28 | 0.07 |
| Te | 1 | 2.604 | 10.243 | 39.993 | 78.173 | 125 | 0.37 | 0.09 |
| Te | 1 | 2.573 | 10.226 | 39.936 | 78.143 | 119 | 0.35 | 0.09 |
| Te | 1 | 2.562 | 10.454 | 40.007 | 78.180 | 127 | 0.37 | 0.09 |
| Te | 1 | 2.718 | 8.907 | 39.658 | 77.999 | 90 | 0.26 | 0.07 |
| Te | 1 | 2.541 | 8.919 | 39.828 | 78.091 | 109 | 0.32 | 0.08 |
| Te | 1 | 2.566 | 11.603 | 40.196 | 78.273 | 146 | 0.43 | 0.11 |
| Te | 1 | 2.681 | 12.206 | 40.283 | 78.316 | 154 | 0.45 | 0.11 |
| Te | 1 | 2.650 | 9.931 | 39.890 | 78.119 | 114 | 0.33 | 0.08 |
| Te | 1 | 2.669 | 9.530 | 39.789 | 78.067 | 104 | 0.30 | 0.08 |
| Te | 1 | 2.569 | 10.930 | 40.043 | 78.196 | 130 | 0.38 | 0.10 |
| Te | 1 | 2.800 | 10.874 | 39.903 | 78.122 | 115 | 0.34 | 0.09 |
| Te | 1 | 2.598 | 8.247 | 39.658 | 78.001 | 90 | 0.26 | 0.07 |
| Te | 1 | 2.625 | 9.900 | 39.902 | 78.126 | 116 | 0.34 | 0.09 |
| Ta | 1 | 2.238 | 12.297 | 40.305 | 78.329 | 223 | 0.32 | 0.08 |
| Ta | 1 | 1.996 | 13.007 | 40.532 | 78.451 | 259 | 0.37 | 0.10 |
| Ta | 1 | 2.010 | 12.825 | 40.475 | 78.420 | 250 | 0.36 | 0.09 |
| Ta | 1 | 2.115 | 13.632 | 40.769 | 78.575 | 295 | 0.42 | 0.11 |
| Ta | 1 | 2.000 | 13.238 | 40.585 | 78.477 | 266 | 0.38 | 0.10 |
| Ta | 1 | 1.997 | 12.933 | 40.532 | 78.451 | 259 | 0.37 | 0.10 |

### Limits

The motion is harmonic, so the peaks are symmetric. These values have no error bar of their own. No separate long-range electric term is added to the phonons, so the splitting of longitudinal from transverse optical modes is missing at Γ and rough near it.

## Optical properties of Ta3Al5Te12N2 in polymorph S3

It is one ordered structure, in space group P1.

#### Set-up

The cell has 44 atoms, and these vectors in Å, which fix the axes x, y and z and all fractional coordinates: a₁ = (7.8796, 0.0183, -0.0041); a₂ = (-0.9037, 10.6649, 0.0006); a₃ = (-0.9824, -2.0917, 15.6667). The ground state is that of r²SCAN+rVV10 in VASP, at 600 eV on a 3×2×2 mesh, with 272 valence electrons.

```
       N       E                     dE             d eps       ncg     rms          rms(c)
DAV:   1    -0.103629608183E+04   -0.10363E+04   -0.11640E+01  3112   0.113E+01    0.802E+01
DAV:   2    -0.103611788909E+04    0.17819E+00   -0.12401E+00  3672   0.478E+00    0.509E+01
DAV:   3    -0.103635350199E+04   -0.23561E+00   -0.94723E-01  3712   0.386E+00    0.438E+00
DAV:   4    -0.103610387674E+04    0.24963E+00   -0.38960E-01  3536   0.272E+00    0.176E+00
DAV:   5    -0.103610740520E+04   -0.35285E-02   -0.13220E-01  3576   0.117E+00    0.142E+00
DAV:   6    -0.103610828949E+04   -0.88429E-03   -0.32996E-02  4096   0.470E-01    0.129E+00
DAV:   7    -0.103610761750E+04    0.67198E-03   -0.37210E-03  4280   0.221E-01    0.586E-01
DAV:   8    -0.103610755446E+04    0.63050E-04   -0.21292E-03  3456   0.141E-01    0.159E-01
DAV:   9    -0.103610759993E+04   -0.45477E-04   -0.10887E-03  3664   0.106E-01    0.125E-01
DAV:  10    -0.103610760537E+04   -0.54361E-05   -0.25058E-04  3976   0.412E-02    0.134E-01
DAV:  11    -0.103610760264E+04    0.27301E-05   -0.11771E-05  2112   0.135E-02
   1 F= -.10361076E+04 E0= -.10361076E+04  d E =-.622516E-04
```

Its density was then held while many empty bands were found on other meshes. ε₂ is the sum of the squared dipoles of all the vertical transitions at each energy, broadened by Gaussians of 0.1 eV, since tetrahedra need too much memory in so large a cell. This treats electrons and holes as independent, so it has no excitons, no local fields and no transitions that need a phonon. These are the optical run's main settings.

```
ENCUT = 600
NBANDS = 498
ISMEAR = 0
SIGMA = 0.1
METAGGA = R2SCAN
LUSE_VDW = True
BPARAM = 11.95
CPARAM = 0.0093
ICHARG = 11
LOPTICS = True
OMEGAMAX = 120
NEDOS = 12001
CSHIFT = 1e-06
```

#### Convergence

Both meshes are moved off Γ by half a step, along each axis that has more than one point. A point that lies right on a light band's edge gives that edge too much weight, and here the edge is at Γ.

On the 3×2×1 mesh VASP's real part begins with the static tensor:

```
  frequency dependent      REAL DIELECTRIC FUNCTION (independent particle, no local field effects) density-density
     E(ev)        X           Y           Z
    0.000000   25.241822   12.120493   11.595731
```

On the 4×3×2 mesh VASP's real part begins with the static tensor:

```
  frequency dependent      REAL DIELECTRIC FUNCTION (independent particle, no local field effects) density-density
     E(ev)        X           Y           Z
    0.000000   28.951143   12.052499   12.447065
```

| Mesh | Distinct points | Bands | Complete to (eV) | Least direct gap (eV) | ε₁(0) along x | Along y | Along z | Mean |
| --- | --- | --- | --- | --- | --- | --- | --- | --- |
| 3×2×1 | 3 | 512 | 21.37 | 0.277 | 24.689 | 11.955 | 11.480 | 16.042 |
| 4×3×2 | 12 | 512 | 21.31 | 0.216 | 28.447 | 11.896 | 12.181 | 17.508 |

A run is complete up to its top band's lowest level, measured from the valence top. VASP rounds the number of bands up to suit its processors, so two meshes can have unlike numbers. The finer mesh is the one used from here on. As a check, the static limit was also summed directly from the dipoles at the mesh's points, as ε = 1 + (8π e²/V) Σ w r²/ΔE, where r² is the squared dipole as a mean over x, y and z, with e² = 14.400 eV Å, V = 1316.77 Å³ and w each point's weight with its spins. That gives 17.577, against 17.817 from VASP. Up to 19 eV, where both runs are complete, this sum is 16.034 on the coarser mesh and 17.536 on the finer. The table shows how this sum and the oscillator strengths build up with the transitions' energy.

| Up to (eV) | ε₁(0) so far | Electrons' worth of strength |
| --- | --- | --- |
| 1 | 8.852 | 1.27 |
| 2 | 10.305 | 4.42 |
| 3 | 11.701 | 12.97 |
| 4 | 13.079 | 29.17 |
| 5 | 14.544 | 57.57 |
| 6 | 15.624 | 88.45 |
| 7 | 16.301 | 115.51 |
| 8 | 16.736 | 138.68 |
| 10 | 17.198 | 173.34 |
| 12 | 17.376 | 193.45 |
| 14 | 17.461 | 207.05 |
| 16 | 17.505 | 216.39 |
| 18 | 17.528 | 222.74 |
| 20 | 17.543 | 227.57 |
| 22 | 17.551 | 231.13 |
| 24 | 17.556 | 233.35 |
| 26 | 17.557 | 234.52 |
| 28 | 17.558 | 235.00 |
| 30 | 17.558 | 235.12 |
| all | 17.577 | 264.93 |

A complete set of bands would give about the cell's 272 electrons, so 7 are missing, all in transitions above 21.31 eV. One electron's strength at the energy ΔE adds (4π e² ħ²/mV)/ΔE² = 1.05 eV²/ΔE² to the static permittivity. So the permittivity here is too low, by at most 7 × 1.05/21.31² = 0.02, and by less as far as those transitions lie higher.

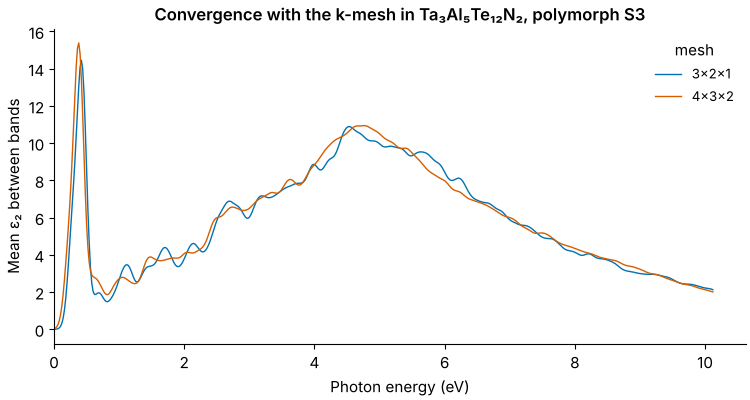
The mean ε₂ of transitions between bands on each k-mesh, as calculated, with no shift and no further smoothing.

#### The gap

The band edges were sought on the finer mesh and in a further run at the held density, at Γ and at the band edges' own points. These are VASP's levels in eV round the gap, where the edges and the least direct gap lie.

```
 k-point     2 :       0.0000    0.0000    0.0000
  band No.  band energies     occupation
    135       4.4533      2.00000
    136       4.6835      2.00000
    137       4.8053      0.00000
    138       5.3971      0.00000
```

So r²SCAN+rVV10 has the valence top at Γ and the conduction bottom at Γ, and its gap is 4.8053 − 4.6835 = 0.122 eV. The least direct gap is 0.122 eV, at Γ.

A semilocal functional tends to make gaps too narrow, so the levels were calculated again in the hybrid HSE06. A gap needs fewer k-points than a spectrum does. It was run at 500 eV on a 3×2×2 mesh, with the band edges' own points added at no weight where the mesh lacks them. r²SCAN was run first with the same settings and no rVV10, to give the starting orbitals and a gap to compare with.

```
 k-point     1 :       0.0000    0.0000    0.0000
  band No.  band energies     occupation
    135       4.4686      2.00000
    136       4.7018      1.99418
    137       4.8200      0.00488
    138       5.4133      0.00000
```

Its gap is 4.8200 − 4.7018 = 0.118 eV, and its least direct gap among these few points 0.118 eV. The hybrid then took these settings and cycles.

```
ENCUT = 500
NBANDS = 160
GGA = PE
LHFCALC = True
HFSCREEN = 0.20787
PRECFOCK = Fast
```

```
       N       E                     dE             d eps       ncg     rms          rms(c)
DAV:   1    -0.293800230183E+03   -0.29380E+03   -0.89117E+00  2720   0.103E+01    0.196E+02
DAV:   2    -0.293957665144E+03   -0.15743E+00   -0.17287E+00  4616   0.369E+00    0.263E+02
DAV:   3    -0.293936502374E+03    0.21163E-01   -0.11638E-01  4056   0.107E+00    0.228E+02
DAV:   4    -0.293935024615E+03    0.14778E-02   -0.42612E-02  3704   0.543E-01    0.182E+02
DAV:   5    -0.293937079560E+03   -0.20549E-02   -0.13132E-02  3912   0.332E-01    0.146E+02
DAV:   6    -0.293938671988E+03   -0.15924E-02   -0.43200E-03  2864   0.201E-01    0.115E+02
DAV:   7    -0.293940098138E+03   -0.14262E-02   -0.16299E-03  1928   0.152E-01    0.903E+01
DAV:   8    -0.293941202884E+03   -0.11047E-02   -0.14756E-03  1920   0.160E-01    0.723E+01
DAV:   9    -0.293942012011E+03   -0.80913E-03   -0.11800E-03  1752   0.148E-01    0.572E+01
DAV:  10    -0.293942588540E+03   -0.57653E-03   -0.10114E-03  1696   0.150E-01    0.448E+01
DAV:  11    -0.293942981247E+03   -0.39271E-03   -0.78000E-04  1568   0.141E-01
   1 F= -.29394298E+03 E0= -.29394298E+03  d E =-.120898E-10
```

These are its levels at every point that was run.

```
 k-point     1 :       0.0000    0.0000    0.0000
  band No.  band energies     occupation
    135       4.2898      2.00000
    136       4.4662      2.00000
    137       4.7346      0.00000
    138       5.5085      0.00000
 k-point     2 :       0.3333    0.0000    0.0000
  band No.  band energies     occupation
    135       4.2139      2.00000
    136       4.4201      2.00000
    137       5.1911      0.00000
    138       5.5009      0.00000
 k-point     3 :       0.0000    0.5000    0.0000
  band No.  band energies     occupation
    135       4.2904      2.00000
    136       4.4078      2.00000
    137       4.8280      0.00000
    138       5.4291      0.00000
 k-point     4 :       0.3333    0.5000    0.0000
  band No.  band energies     occupation
    135       4.1467      2.00000
    136       4.4351      2.00000
    137       5.1901      0.00000
    138       5.4658      0.00000
 k-point     5 :       0.0000    0.0000    0.5000
  band No.  band energies     occupation
    135       4.3456      2.00000
    136       4.4351      2.00000
    137       4.7338      0.00000
    138       5.4923      0.00000
 k-point     6 :       0.3333    0.0000    0.5000
  band No.  band energies     occupation
    135       4.2103      2.00000
    136       4.4105      2.00000
    137       5.1685      0.00000
    138       5.4814      0.00000
 k-point     7 :       0.0000    0.5000    0.5000
  band No.  band energies     occupation
    135       4.3351      2.00000
    136       4.3756      2.00000
    137       4.8160      0.00000
    138       5.4244      0.00000
 k-point     8 :       0.3333    0.5000    0.5000
  band No.  band energies     occupation
    135       4.1712      2.00000
    136       4.4141      2.00000
    137       5.1931      0.00000
    138       5.4848      0.00000
```

The valence top lies at Γ and the conduction bottom at (0, 0, 0.5), so the gap is 4.7338 − 4.4662 = 0.268 eV. Among these points the least direct gap is 0.268 eV, at Γ. At the same settings the hybrid thus changes the gap by +0.149 eV. Those settings, with no rVV10, a lower cutoff and fewer points, take the gap from r²SCAN+rVV10's 0.122 to 0.118 eV, which no error bar here covers. Against the gap of the spectrum's own bands, HSE06's lies 0.2676 − 0.1218 = 0.1458 eV higher. Moving all their empty levels up by that puts their least direct gap at 0.122 + 0.146 = 0.27 eV.

For an error bar both were run again on a 2×2×1 mesh. First r²SCAN, then HSE06:

```
 k-point     1 :       0.0000    0.0000    0.0000
  band No.  band energies     occupation
    135       4.4804      2.00000
    136       4.6903      1.99725
    137       4.8142      0.00445
    138       5.4239      0.00000
```

```
 k-point     1 :       0.0000    0.0000    0.0000
  band No.  band energies     occupation
    135       4.2804      2.00000
    136       4.4600      2.00000
    137       4.7528      0.00000
    138       5.5179      0.00000
```

Here the gaps are 4.8142 − 4.6903 = 0.124 eV and 4.7528 − 4.4600 = 0.293 eV, so the hybrid's change is +0.169 eV. HSE06's gaps on the two meshes differ by |0.2676 − 0.2928| = 0.0252 eV.

Heavy atoms' orbitals make up part of the band edges, so r²SCAN was also run with spinors and spin–orbit coupling, self-consistently on a 2×1×1 mesh with the band edges' own points added. These are the edges without the coupling, and then with it, where each level holds one electron.

```
 k-point     1 :       0.0000    0.0000    0.0000
  band No.  band energies     occupation
    135       4.4851      2.00000
    136       4.6794      1.99942
    137       4.8254      0.00058
    138       5.4280      0.00000
```

```
 k-point     1 :       0.0000    0.0000    0.0000
  band No.  band energies     occupation
    269       4.5294      1.00000
    270       4.5295      1.00000
    271       4.6988      0.99960
    272       4.6990      0.99958
    273       4.8409      0.00041
    274       4.8409      0.00041
    275       5.4407      0.00000
    276       5.4407      0.00000
```

The gap goes from 4.8254 − 4.6794 = 0.146 eV to 4.8409 − 4.6990 = 0.142 eV, a change of -0.004 eV. Added to HSE06's gap, that gives 0.26 eV. The spectrum below leaves the coupling out.

#### Which transitions are allowed

A transition's oscillator strength along an axis is f = ΔE |r|² / (ħ²/2m), with r the dipole between its two states, read from VASP's file WAVEDER. It is added up over degenerate levels, for one spin. ħ²/2m is 3.810 eV Å². Here and below, physical constants are CODATA's. V1 is the highest filled band and C1 the lowest empty one. Here a transition counts as allowed if f reaches 0.05 along some axis, as forbidden if it stays under 0.001, and as weak in between. These are the lowest at the points of the further run, among those from at most the 11 highest filled bands to at most the 7 lowest empty ones, with r²SCAN+rVV10's own energies.

At (-0.125, -0.167, 0.25):

| ΔE (eV) | From | To | r² along x, y, z (Å²) | f along x | f along y | f along z | Kind |
| --- | --- | --- | --- | --- | --- | --- | --- |
| 0.216 | V1 (Te p 84%) | C1 (Ta d 66% and Te p 25%) | 6.9263, 0.5057, 1.1667 | 0.3932 | 0.0287 | 0.0662 | allowed |
| 0.390 | V2 (Te p 46% and Ta d 46%) | C1 (Ta d 66% and Te p 25%) | 14.1999, 0.6688, 0.9611 | 1.4547 | 0.0685 | 0.0985 | allowed |
| 0.567 | V3 (Te p 46% and Ta d 45%) | C1 (Ta d 66% and Te p 25%) | 1.9643, 0.1429, 0.0329 | 0.2925 | 0.0213 | 0.0049 | allowed |
| 0.700 | V1 (Te p 84%) | C2 (Ta d 56% and Te p 33%) | 0.0853, 0.0037, 0.4075 | 0.0157 | 0.0007 | 0.0748 | allowed |
| 0.708 | V4 (Ta d 49% and Te p 43%) | C1 (Ta d 66% and Te p 25%) | 0.0765, 0.0336, 0.5343 | 0.0142 | 0.0062 | 0.0993 | allowed |
| 0.873 | V2 (Te p 46% and Ta d 46%) | C2 (Ta d 56% and Te p 33%) | 0.2252, 0.0271, 0.1277 | 0.0516 | 0.0062 | 0.0293 | allowed |
| 0.897 | V5 (Te p 55% and Ta d 36%) | C1 (Ta d 66% and Te p 25%) | 0.0721, 0.2354, 0.1837 | 0.0170 | 0.0554 | 0.0433 | allowed |
| 0.955 | V1 (Te p 84%) | C3 (Ta d 47% and Te p 39%) | 0.0404, 0.0632, 0.1251 | 0.0101 | 0.0158 | 0.0314 | weak |
| 0.960 | V6 (Ta d 48% and Te p 44%) | C1 (Ta d 66% and Te p 25%) | 0.0754, 0.0020, 0.0653 | 0.0190 | 0.0005 | 0.0165 | weak |
| 1.051 | V3 (Te p 46% and Ta d 45%) | C2 (Ta d 56% and Te p 33%) | 0.1015, 0.2285, 0.0026 | 0.0280 | 0.0630 | 0.0007 | allowed |
| 1.052 | V7 (Te p 58% and Ta d 29%) | C1 (Ta d 66% and Te p 25%) | 0.0274, 0.2488, 0.0213 | 0.0076 | 0.0687 | 0.0059 | allowed |
| 1.063 | V1 (Te p 84%) | C4 (Te p 63% and Ta d 24%) | 0.0813, 0.0034, 0.1555 | 0.0227 | 0.0009 | 0.0434 | weak |

At Γ:

| ΔE (eV) | From | To | r² along x, y, z (Å²) | f along x | f along y | f along z | Kind |
| --- | --- | --- | --- | --- | --- | --- | --- |
| 0.122 | V1 (Te p 78% and Ta d 15%) | C1 (Ta d 55% and Te p 35%) | 18.6896, 0.1971, 7.2924 | 0.5975 | 0.0063 | 0.2331 | allowed |
| 0.352 | V2 (Ta d 58% and Te p 33%) | C1 (Ta d 55% and Te p 35%) | 25.9228, 0.0005, 0.1169 | 2.3950 | 0.0000 | 0.0108 | allowed |
| 0.366 | V3 (Te p 51% and Ta d 42%) | C1 (Ta d 55% and Te p 35%) | 2.0872, 0.1650, 0.0801 | 0.2004 | 0.0158 | 0.0077 | allowed |
| 0.594 | V4 (Te p 65% and Ta d 27%) | C1 (Ta d 55% and Te p 35%) | 0.0237, 0.6500, 0.8296 | 0.0037 | 0.1013 | 0.1293 | allowed |
| 0.714 | V1 (Te p 78% and Ta d 15%) | C2 (Ta d 54% and Te p 34%) | 0.2473, 0.0097, 0.1810 | 0.0463 | 0.0018 | 0.0339 | weak |
| 0.718 | V5 (Ta d 53% and Te p 37%) | C1 (Ta d 55% and Te p 35%) | 0.0001, 1.0422, 0.2781 | 0.0000 | 0.1963 | 0.0524 | allowed |
| 0.827 | V6 (Te p 47% and Ta d 42%) | C1 (Ta d 55% and Te p 35%) | 0.0474, 0.3221, 0.0183 | 0.0103 | 0.0699 | 0.0040 | allowed |
| 0.879 | V7 (Te p 58%, Ta d 24% and N p 14%) | C1 (Ta d 55% and Te p 35%) | 0.0155, 0.8102, 0.2293 | 0.0036 | 0.1870 | 0.0529 | allowed |
| 0.944 | V2 (Ta d 58% and Te p 33%) | C2 (Ta d 54% and Te p 34%) | 0.3709, 0.0008, 0.1501 | 0.0919 | 0.0002 | 0.0372 | allowed |
| 0.958 | V3 (Te p 51% and Ta d 42%) | C2 (Ta d 54% and Te p 34%) | 0.0592, 0.0807, 0.0565 | 0.0149 | 0.0203 | 0.0142 | weak |
| 0.974 | V1 (Te p 78% and Ta d 15%) | C3 (Ta d 51% and Te p 36%) | 0.0021, 0.0195, 0.0417 | 0.0006 | 0.0050 | 0.0107 | weak |
| 0.991 | V8 (Te p 78% and Ta d 13%) | C1 (Ta d 55% and Te p 35%) | 0.0000, 0.3106, 0.1761 | 0.0000 | 0.0808 | 0.0458 | allowed |

The lowest transition, at Γ, goes from Te p 78% and Ta d 15% to Ta d 55% and Te p 35%. It is allowed, with f = 0.597 along x.

#### The spectrum

These are rows of VASP's imaginary part, every 0.1 eV and then every 0.5, on the 4×3×2 mesh, from just under the gap, before any shift.

```
  frequency dependent IMAGINARY DIELECTRIC FUNCTION (independent particle, no local field effects) density-density
     E(ev)      X         Y         Z
    0.000000    0.000000   -0.000000    0.000000
    0.100000    1.787901    0.271790    0.551536
    0.200000    9.668286    1.139937    2.005265
    0.300000   28.565236    1.740179    2.278161
    0.400000   36.998840    2.108354    2.764604
    0.500000   11.238809    1.487398    2.144816
    0.600000    5.796006    1.034393    1.236957
    0.700000    4.058388    1.166164    2.285306
    0.800000    2.328514    1.076881    2.409425
    0.900000    2.818703    1.422872    2.482012
    1.000000    3.287902    2.535522    2.339195
    1.100000    3.462887    2.810979    2.029633
    1.200000    2.689342    2.822112    1.997882
    1.300000    2.688132    2.938133    2.121106
    1.400000    3.203205    4.270693    3.147484
    1.500000    3.073362    5.385222    3.333730
    1.600000    3.025153    5.327214    2.793664
    1.700000    2.985180    5.025118    3.035562
    1.800000    2.578058    5.131918    3.733700
    1.900000    2.685524    4.776500    4.101053
    2.000000    3.212736    4.721585    4.355351
    2.100000    3.368936    4.709704    4.364807
    2.200000    3.567091    4.517594    4.589171
    2.300000    3.817918    4.836952    4.885054
    2.400000    4.743925    5.363221    5.954536
    2.500000    5.367112    5.813463    6.675452
    2.600000    5.716717    5.912904    6.853464
    2.700000    5.927378    6.276253    7.374582
    2.800000    5.808141    6.378132    7.320136
    2.900000    5.625304    6.276417    7.198827
    3.000000    5.904495    6.423154    7.106879
    3.100000    6.994488    6.675337    6.932267
    3.200000    7.625129    6.916542    6.783232
    3.300000    7.481216    7.302557    7.027083
    3.400000    7.247935    7.510149    7.283688
    3.500000    7.232991    7.935645    7.465101
    3.600000    7.882268    8.303835    7.827104
    3.700000    8.075092    8.198607    7.374469
    3.800000    8.102627    8.221933    7.083890
    3.900000    8.988317    8.747560    7.356599
    4.000000   10.230835    8.533234    7.799840
    4.100000   11.374379    8.514262    7.984173
    4.200000   11.992321    9.107035    8.219690
    4.300000   11.963597    9.893585    8.502454
    4.400000   12.182937   10.361816    8.406517
    4.500000   12.538328   10.770651    8.311324
    4.600000   13.124895   10.819822    8.628241
    4.700000   13.416230   10.519972    8.773463
    4.800000   13.569223   10.284688    8.896965
    4.900000   13.301765    9.992564    8.897213
    5.000000   12.685059    9.807356    9.008067
    5.100000   12.210866    9.419984    8.988879
    5.200000   11.621709    9.475428    8.959352
    5.300000   11.366127    9.031432    8.840226
    5.400000   11.441922    8.961878    8.752227
    5.500000   10.786388    9.002489    8.574051
    5.600000   10.058509    9.023518    8.306276
    5.700000    9.287935    8.945165    7.916344
    5.800000    8.545215    9.018743    7.605718
    5.900000    7.972943    9.014666    7.491976
    6.000000    7.320596    9.089784    7.529990
    6.100000    6.439631    8.810663    7.561964
    6.200000    6.206652    8.558452    7.445892
    6.300000    6.064054    8.399794    7.104586
    6.400000    5.678087    8.392675    6.870863
    6.500000    5.384148    8.234056    6.919326
    6.600000    5.267929    7.919148    6.991296
    6.700000    5.126729    7.713925    6.764562
    6.800000    4.969804    7.398634    6.637170
    6.900000    4.759706    7.115366    6.477052
    7.000000    4.623310    6.879375    6.459392
    7.100000    4.498636    6.606153    6.285403
    7.200000    4.341935    6.154416    6.079153
    7.300000    4.223330    5.798504    5.967556
    7.400000    4.189561    5.472878    5.816375
    7.500000    4.327730    5.382989    5.796413
    7.600000    4.315258    5.191837    5.592090
    7.700000    4.144073    4.925740    5.250960
    7.800000    4.043948    4.633192    5.036972
    7.900000    4.040069    4.390143    4.957227
    8.000000    4.088586    4.100561    4.836846
    8.100000    4.061028    3.820147    4.726098
    8.200000    3.926760    3.737605    4.660982
    8.300000    3.777746    3.680464    4.478144
    8.400000    3.630955    3.495568    4.421879
    8.500000    3.499793    3.405271    4.415986
    8.600000    3.414775    3.314246    4.383462
    8.700000    3.324732    3.177967    4.202346
    8.800000    3.197226    3.069680    4.003528
    8.900000    3.111498    2.939352    3.981405
    9.000000    3.006988    2.834793    3.820860
    9.100000    2.824895    2.728353    3.668317
    9.200000    2.745555    2.598921    3.561934
    9.300000    2.696638    2.524598    3.469145
    9.400000    2.593939    2.425179    3.232494
    9.500000    2.490353    2.297087    3.092846
    9.600000    2.324146    2.231049    2.999668
    9.700000    2.219667    2.183271    2.851693
    9.800000    2.175076    2.062781    2.761915
    9.900000    2.076988    1.999086    2.573814
   10.000000    2.029234    1.965081    2.397048
   10.100000    1.937117    1.908329    2.240790
   10.500000    1.736268    1.617284    1.839896
   11.000000    1.534146    1.320865    1.537174
   11.500000    1.293387    1.192165    1.307465
   12.000000    1.174072    1.004475    1.146533
   12.500000    1.012807    0.859013    0.997286
   13.000000    0.896648    0.756013    0.848782
   13.500000    0.873152    0.720069    0.793855
   14.000000    0.739174    0.655570    0.700898
   14.500000    0.568903    0.548405    0.616487
   15.000000    0.503680    0.474833    0.527201
   15.500000    0.430877    0.429975    0.455806
   16.000000    0.379938    0.376836    0.402560
   16.500000    0.329872    0.347480    0.343269
   17.000000    0.307425    0.304029    0.304575
   17.500000    0.276782    0.283390    0.264298
   18.000000    0.254763    0.258385    0.245879
   18.500000    0.226731    0.258355    0.221796
   19.000000    0.199761    0.213077    0.198384
   19.500000    0.178825    0.204774    0.181490
   20.000000    0.160308    0.182089    0.166250
   20.500000    0.144133    0.166425    0.146981
   21.000000    0.135901    0.147933    0.136481
```

Every transition under 30 eV was moved up by the 0.146 eV that brings the gap to HSE06's, with its dipole kept, and ε₁ was found again. That takes the mean static permittivity from 17.51 to 14.98, with principal values from 10.05 to 22.93.

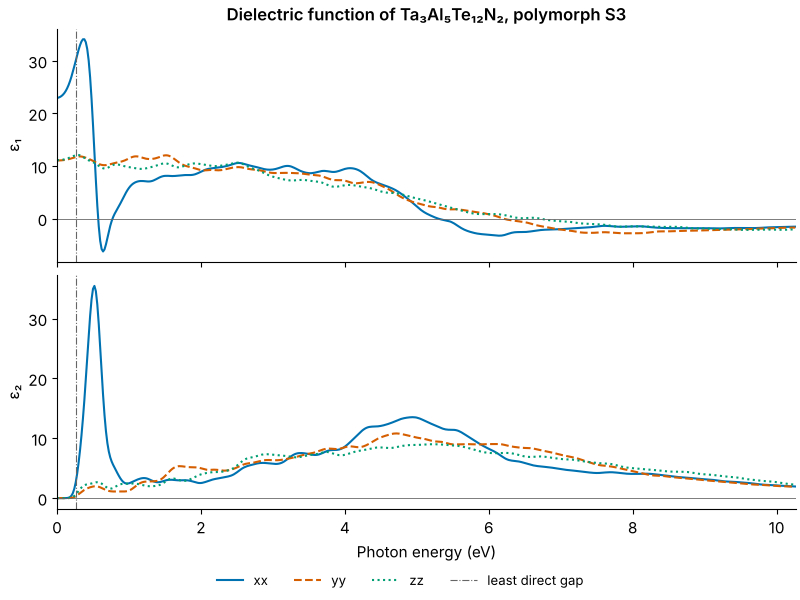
The real (top) and imaginary (bottom) diagonal parts of the dielectric tensor from independent transitions in r²SCAN+rVV10, moved up by 0.15 eV to HSE06's gap, smoothed by 0.05 eV.

The table gives the tensor that results, in the axes above, each value as a mean over 0.02 eV. The complex index is n + ik = √ε, the absorption coefficient is α = 4πk/λ, and the reflectance face on is |(√ε − 1)/(√ε + 1)|². In the table n, k and α are those of the mean of the tensor's diagonal, and R is the mean over its three principal polarisations.

| Energy (eV) | ε₁ xx | ε₁ yy | ε₁ zz | ε₁ xy | ε₁ xz | ε₁ yz | ε₂ xx | ε₂ yy | ε₂ zz | ε₂ xy | ε₂ xz | ε₂ yz | n | k | α (1/µm) | R (%) |
| --- | --- | --- | --- | --- | --- | --- | --- | --- | --- | --- | --- | --- | --- | --- | --- | --- |
| 0.0 | 22.84 | 11.03 | 11.08 | -0.15 | 1.06 | 0.95 | 0.00 | 0.00 | 0.00 | 0.00 | 0.00 | 0.00 | 3.871 | 0.000 | 0.00 | 33.4 |
| 0.1 | 23.55 | 11.10 | 11.20 | -0.22 | 1.16 | 0.94 | 0.00 | 0.00 | 0.00 | 0.00 | 0.00 | 0.00 | 3.909 | 0.000 | 0.00 | 33.7 |
| 0.2 | 26.55 | 11.41 | 11.71 | -0.55 | 1.70 | 0.86 | 0.00 | 0.00 | 0.00 | 0.00 | 0.00 | 0.00 | 4.069 | 0.000 | 0.00 | 34.9 |
| 0.3 | 32.45 | 11.92 | 12.34 | -0.87 | 2.09 | 0.84 | 5.32 | 0.66 | 1.31 | -1.20 | 1.96 | -0.38 | 4.357 | 0.279 | 0.85 | 37.0 |
| 0.4 | 35.76 | 11.58 | 11.24 | 1.01 | -0.85 | 1.60 | 18.46 | 1.58 | 2.40 | -2.09 | 2.93 | -0.41 | 4.497 | 0.832 | 3.37 | 38.2 |
| 0.5 | 20.09 | 11.02 | 10.83 | 1.88 | -1.65 | 1.35 | 39.96 | 2.00 | 2.45 | -0.13 | 0.16 | 0.65 | 4.144 | 1.786 | 9.05 | 39.5 |
| 0.6 | -9.27 | 10.17 | 9.73 | 0.76 | -0.20 | 0.49 | 25.39 | 1.88 | 2.80 | 0.12 | -0.15 | -0.14 | 2.662 | 1.882 | 11.45 | 40.1 |
| 0.7 | -3.16 | 10.15 | 9.44 | 1.16 | -0.29 | 1.42 | 7.13 | 1.19 | 1.50 | -0.08 | 0.25 | -0.51 | 2.435 | 0.672 | 4.77 | 34.3 |
| 0.8 | 1.05 | 10.59 | 10.49 | 0.93 | -0.45 | 1.66 | 5.22 | 1.09 | 1.77 | 0.67 | -0.02 | 0.12 | 2.760 | 0.488 | 3.96 | 27.8 |
| 0.9 | 3.32 | 10.80 | 10.02 | 0.30 | -0.24 | 1.24 | 2.67 | 1.12 | 2.48 | 0.33 | -0.32 | 0.41 | 2.860 | 0.365 | 3.33 | 23.6 |
| 1.0 | 6.07 | 11.44 | 9.82 | 0.69 | 0.03 | 1.03 | 2.36 | 1.13 | 2.38 | 0.03 | -0.29 | 0.03 | 3.036 | 0.322 | 3.26 | 25.6 |
| 1.1 | 7.04 | 11.98 | 9.51 | 0.87 | 0.04 | 1.33 | 3.05 | 2.09 | 2.47 | 0.54 | -0.30 | -0.22 | 3.111 | 0.408 | 4.55 | 26.9 |
| 1.2 | 7.19 | 11.45 | 9.41 | 0.21 | 0.31 | 1.66 | 3.46 | 2.80 | 2.11 | 0.76 | -0.42 | -0.13 | 3.091 | 0.451 | 5.49 | 26.9 |
| 1.3 | 6.94 | 11.27 | 9.76 | 0.08 | 0.60 | 1.86 | 3.05 | 2.77 | 1.95 | 0.12 | -0.18 | -0.05 | 3.082 | 0.420 | 5.53 | 26.6 |
| 1.4 | 7.67 | 11.52 | 10.13 | 0.48 | 0.59 | 2.25 | 2.51 | 2.83 | 2.04 | 0.21 | 0.11 | 0.15 | 3.150 | 0.391 | 5.54 | 27.1 |
| 1.5 | 8.22 | 12.17 | 10.67 | 0.18 | 0.54 | 2.49 | 2.97 | 3.59 | 2.65 | 0.25 | 0.29 | 0.72 | 3.252 | 0.472 | 7.18 | 28.4 |
| 1.6 | 8.02 | 11.72 | 10.01 | 0.45 | 0.34 | 2.36 | 3.10 | 4.99 | 3.47 | -0.12 | 0.50 | 1.30 | 3.206 | 0.601 | 9.75 | 28.4 |
| 1.7 | 8.22 | 10.55 | 9.63 | 0.77 | 0.03 | 1.90 | 2.93 | 5.43 | 2.93 | 0.16 | 0.44 | 1.72 | 3.135 | 0.600 | 10.34 | 27.8 |
| 1.8 | 8.28 | 9.92 | 10.20 | 0.75 | -0.03 | 1.58 | 3.04 | 5.17 | 2.85 | 0.42 | 0.19 | 1.58 | 3.133 | 0.589 | 10.74 | 27.8 |
| 1.9 | 8.26 | 9.65 | 10.55 | 0.61 | 0.08 | 1.65 | 2.73 | 5.17 | 3.44 | 0.60 | 0.09 | 1.85 | 3.138 | 0.602 | 11.59 | 27.9 |
| 2.0 | 8.92 | 9.14 | 10.34 | 0.44 | 0.15 | 1.13 | 2.42 | 5.04 | 4.02 | 0.69 | 0.11 | 2.20 | 3.137 | 0.610 | 12.36 | 28.2 |
| 2.1 | 9.50 | 9.24 | 10.15 | 0.28 | 0.20 | 0.68 | 2.88 | 4.62 | 4.26 | 0.56 | 0.12 | 2.03 | 3.164 | 0.619 | 13.18 | 28.7 |
| 2.2 | 9.61 | 9.19 | 9.90 | 0.40 | 0.23 | 0.32 | 3.22 | 4.83 | 4.35 | 0.53 | 0.19 | 1.70 | 3.162 | 0.654 | 14.58 | 28.8 |
| 2.3 | 9.82 | 9.20 | 10.12 | 0.35 | 0.17 | 0.58 | 3.43 | 4.54 | 4.38 | 0.71 | 0.22 | 1.29 | 3.183 | 0.647 | 15.08 | 28.9 |
| 2.4 | 10.11 | 9.59 | 10.31 | 0.13 | 0.18 | 0.78 | 3.63 | 4.67 | 4.67 | 0.74 | 0.14 | 1.53 | 3.233 | 0.669 | 16.27 | 29.6 |
| 2.5 | 10.66 | 9.83 | 10.75 | 0.10 | 0.31 | 0.58 | 4.26 | 5.08 | 5.36 | 0.51 | 0.14 | 1.67 | 3.310 | 0.740 | 18.75 | 30.8 |
| 2.6 | 10.39 | 9.66 | 10.31 | 0.18 | 0.51 | 0.44 | 5.23 | 5.73 | 6.51 | 0.63 | 0.26 | 1.55 | 3.301 | 0.882 | 23.25 | 31.5 |
| 2.7 | 10.01 | 9.32 | 9.53 | 0.08 | 0.47 | 0.60 | 5.52 | 5.85 | 6.77 | 0.57 | 0.71 | 1.49 | 3.239 | 0.933 | 25.54 | 31.2 |
| 2.8 | 9.69 | 9.26 | 9.22 | 0.18 | 0.06 | 0.63 | 5.88 | 6.12 | 7.12 | 0.63 | 0.83 | 1.79 | 3.220 | 0.990 | 28.09 | 31.4 |
| 2.9 | 9.30 | 8.90 | 8.45 | 0.05 | -0.17 | 0.31 | 5.88 | 6.41 | 7.39 | 0.81 | 0.76 | 1.96 | 3.156 | 1.039 | 30.54 | 31.3 |
| 3.0 | 9.27 | 8.63 | 7.95 | -0.30 | -0.42 | 0.14 | 5.71 | 6.31 | 7.25 | 0.77 | 0.64 | 1.82 | 3.111 | 1.032 | 31.39 | 30.9 |
| 3.1 | 9.68 | 8.67 | 7.61 | -0.34 | -0.55 | 0.11 | 5.71 | 6.34 | 7.16 | 0.35 | 0.33 | 1.90 | 3.116 | 1.028 | 32.30 | 30.9 |
| 3.2 | 10.13 | 8.70 | 7.28 | -0.06 | -0.46 | -0.18 | 6.46 | 6.55 | 7.04 | 0.28 | 0.03 | 1.96 | 3.137 | 1.065 | 34.55 | 31.4 |
| 3.3 | 9.66 | 8.64 | 7.22 | 0.05 | -0.20 | -0.36 | 7.44 | 6.80 | 6.77 | 0.39 | -0.08 | 1.73 | 3.125 | 1.121 | 37.48 | 31.7 |
| 3.4 | 8.91 | 8.60 | 7.40 | 0.06 | -0.02 | -0.28 | 7.56 | 7.14 | 6.89 | 0.52 | -0.03 | 1.57 | 3.106 | 1.158 | 39.91 | 31.8 |
| 3.5 | 8.57 | 8.33 | 7.22 | -0.04 | 0.09 | -0.19 | 7.38 | 7.43 | 7.23 | 0.61 | 0.14 | 1.71 | 3.077 | 1.194 | 42.35 | 31.8 |
| 3.6 | 8.76 | 8.30 | 7.05 | -0.07 | 0.01 | -0.37 | 7.11 | 7.66 | 7.27 | 0.58 | 0.26 | 1.88 | 3.076 | 1.194 | 43.58 | 31.9 |
| 3.7 | 9.15 | 7.99 | 6.83 | -0.08 | -0.04 | -0.66 | 7.58 | 8.18 | 7.73 | 0.73 | 0.31 | 1.92 | 3.097 | 1.264 | 47.42 | 32.8 |
| 3.8 | 8.87 | 7.41 | 6.08 | -0.36 | -0.24 | -0.93 | 8.10 | 8.31 | 7.65 | 0.84 | 0.35 | 1.76 | 3.033 | 1.322 | 50.92 | 32.9 |
| 3.9 | 8.90 | 7.28 | 6.04 | -0.54 | -0.30 | -1.00 | 7.98 | 8.12 | 7.15 | 0.57 | 0.11 | 1.59 | 3.010 | 1.287 | 50.88 | 32.4 |
| 4.0 | 9.50 | 7.30 | 6.37 | -0.47 | -0.08 | -1.12 | 8.53 | 8.53 | 7.17 | 0.59 | 0.06 | 1.56 | 3.074 | 1.313 | 53.25 | 33.2 |
| 4.1 | 9.62 | 6.70 | 6.41 | -0.75 | -0.10 | -1.38 | 9.65 | 8.69 | 7.62 | 0.57 | 0.25 | 1.38 | 3.089 | 1.401 | 58.21 | 34.2 |
| 4.2 | 9.22 | 6.73 | 6.12 | -0.89 | -0.19 | -1.39 | 10.86 | 8.43 | 7.93 | 0.19 | 0.15 | 1.06 | 3.085 | 1.470 | 62.59 | 34.7 |
| 4.3 | 8.14 | 7.00 | 5.91 | -0.69 | -0.11 | -1.32 | 11.87 | 8.80 | 8.09 | -0.13 | 0.13 | 0.96 | 3.074 | 1.559 | 67.94 | 35.4 |
| 4.4 | 7.04 | 6.91 | 5.64 | -0.38 | -0.05 | -1.38 | 11.94 | 9.56 | 8.41 | -0.11 | 0.26 | 0.87 | 3.037 | 1.641 | 73.20 | 36.1 |
| 4.5 | 6.55 | 6.29 | 5.13 | -0.44 | -0.24 | -1.45 | 12.03 | 10.19 | 8.50 | 0.03 | 0.37 | 0.74 | 2.988 | 1.713 | 78.15 | 36.6 |
| 4.6 | 6.07 | 5.67 | 4.87 | -0.47 | -0.39 | -1.48 | 12.37 | 10.55 | 8.33 | -0.20 | 0.27 | 0.47 | 2.944 | 1.769 | 82.50 | 36.9 |
| 4.7 | 5.50 | 4.79 | 4.89 | -0.18 | -0.45 | -1.36 | 12.83 | 10.87 | 8.46 | -0.32 | 0.14 | 0.29 | 2.908 | 1.843 | 87.81 | 37.6 |
| 4.8 | 4.54 | 3.91 | 4.57 | 0.07 | -0.48 | -1.25 | 13.34 | 10.68 | 8.74 | -0.11 | 0.04 | 0.11 | 2.837 | 1.925 | 93.64 | 38.3 |
| 4.9 | 3.50 | 3.35 | 4.19 | 0.06 | -0.50 | -0.96 | 13.51 | 10.42 | 8.89 | 0.13 | -0.18 | 0.06 | 2.759 | 1.982 | 98.45 | 38.7 |
| 5.0 | 2.27 | 2.92 | 3.80 | -0.07 | -0.25 | -0.93 | 13.52 | 10.08 | 8.87 | 0.33 | -0.35 | 0.31 | 2.667 | 2.029 | 102.83 | 39.0 |
| 5.1 | 1.18 | 2.59 | 3.54 | -0.36 | 0.00 | -1.14 | 12.98 | 9.94 | 8.96 | 0.32 | -0.21 | 0.19 | 2.582 | 2.057 | 106.34 | 39.4 |
| 5.2 | 0.52 | 2.22 | 3.12 | -0.42 | -0.05 | -1.04 | 12.42 | 9.55 | 9.01 | 0.05 | 0.03 | -0.04 | 2.496 | 2.069 | 109.03 | 39.5 |
| 5.3 | -0.07 | 2.19 | 2.72 | -0.29 | -0.21 | -0.85 | 11.89 | 9.45 | 8.99 | 0.06 | -0.04 | -0.06 | 2.435 | 2.077 | 111.55 | 39.6 |
| 5.4 | -0.33 | 1.72 | 2.32 | -0.43 | -0.13 | -0.79 | 11.41 | 9.26 | 8.91 | 0.05 | -0.08 | 0.02 | 2.364 | 2.086 | 114.17 | 39.7 |
| 5.5 | -0.69 | 1.79 | 1.99 | -0.40 | -0.17 | -0.83 | 11.46 | 8.92 | 8.78 | -0.17 | -0.11 | -0.03 | 2.324 | 2.091 | 116.57 | 39.7 |
| 5.6 | -1.71 | 1.71 | 1.58 | -0.20 | -0.06 | -0.63 | 11.18 | 9.01 | 8.71 | -0.20 | -0.17 | -0.11 | 2.255 | 2.136 | 121.23 | 40.5 |
| 5.7 | -2.36 | 1.51 | 1.18 | -0.14 | 0.02 | -0.54 | 10.38 | 9.02 | 8.43 | -0.13 | -0.05 | 0.13 | 2.166 | 2.141 | 123.66 | 40.8 |
| 5.8 | -2.77 | 1.25 | 0.90 | -0.09 | -0.07 | -0.72 | 9.62 | 8.99 | 8.09 | -0.08 | -0.02 | 0.22 | 2.086 | 2.134 | 125.42 | 41.0 |
| 5.9 | -2.98 | 1.11 | 0.83 | -0.16 | 0.00 | -0.78 | 8.86 | 8.96 | 7.71 | -0.02 | -0.05 | 0.17 | 2.021 | 2.105 | 125.91 | 40.9 |
| 6.0 | -3.06 | 0.81 | 0.85 | -0.17 | -0.01 | -0.92 | 8.24 | 9.04 | 7.55 | -0.11 | 0.12 | 0.15 | 1.978 | 2.092 | 127.24 | 41.0 |
| 6.1 | -3.23 | 0.50 | 0.86 | -0.09 | -0.23 | -0.97 | 7.68 | 9.05 | 7.48 | -0.09 | 0.09 | -0.01 | 1.933 | 2.087 | 129.05 | 41.3 |
| 6.2 | -3.28 | -0.04 | 0.72 | -0.09 | -0.21 | -0.94 | 6.80 | 8.99 | 7.56 | -0.08 | -0.09 | -0.13 | 1.866 | 2.085 | 131.03 | 41.9 |
| 6.3 | -2.72 | -0.31 | 0.42 | -0.04 | -0.16 | -0.90 | 6.24 | 8.63 | 7.54 | -0.06 | -0.07 | -0.26 | 1.823 | 2.048 | 130.76 | 41.2 |
| 6.4 | -2.55 | -0.51 | 0.08 | -0.04 | -0.17 | -0.77 | 6.20 | 8.48 | 7.29 | -0.01 | -0.17 | -0.29 | 1.789 | 2.047 | 132.79 | 41.1 |
| 6.5 | -2.59 | -0.66 | 0.06 | -0.05 | -0.01 | -0.79 | 5.86 | 8.36 | 6.92 | -0.01 | -0.17 | -0.28 | 1.741 | 2.024 | 133.33 | 41.0 |
| 6.6 | -2.42 | -1.03 | 0.18 | -0.02 | -0.02 | -0.75 | 5.49 | 8.36 | 6.86 | 0.05 | -0.06 | -0.43 | 1.718 | 2.010 | 134.47 | 40.8 |
| 6.7 | -2.20 | -1.40 | 0.06 | -0.12 | -0.06 | -0.63 | 5.31 | 8.05 | 6.99 | 0.09 | -0.07 | -0.46 | 1.689 | 2.009 | 136.41 | 40.8 |
| 6.8 | -2.11 | -1.62 | -0.27 | -0.17 | -0.07 | -0.50 | 5.20 | 7.82 | 6.90 | 0.03 | -0.10 | -0.50 | 1.649 | 2.013 | 138.71 | 41.0 |
| 6.9 | -2.07 | -1.92 | -0.40 | -0.15 | -0.02 | -0.37 | 5.05 | 7.56 | 6.69 | 0.01 | -0.14 | -0.36 | 1.602 | 2.008 | 140.40 | 41.2 |
| 7.0 | -2.03 | -2.09 | -0.52 | -0.18 | 0.05 | -0.45 | 4.85 | 7.22 | 6.54 | 0.01 | -0.09 | -0.26 | 1.557 | 1.992 | 141.34 | 41.2 |
| 7.1 | -1.91 | -2.23 | -0.56 | -0.20 | 0.01 | -0.53 | 4.68 | 6.99 | 6.46 | -0.05 | -0.04 | -0.30 | 1.529 | 1.976 | 142.18 | 41.1 |
| 7.2 | -1.84 | -2.46 | -0.80 | -0.18 | 0.00 | -0.52 | 4.57 | 6.77 | 6.41 | -0.12 | -0.04 | -0.45 | 1.493 | 1.982 | 144.63 | 41.5 |
| 7.3 | -1.79 | -2.70 | -0.95 | -0.08 | 0.02 | -0.35 | 4.42 | 6.34 | 6.16 | -0.15 | -0.05 | -0.47 | 1.433 | 1.967 | 145.52 | 41.7 |
| 7.4 | -1.67 | -2.72 | -1.00 | -0.01 | 0.01 | -0.33 | 4.28 | 5.96 | 6.01 | -0.07 | 0.01 | -0.33 | 1.398 | 1.937 | 145.29 | 41.4 |
| 7.5 | -1.50 | -2.70 | -1.09 | -0.09 | -0.04 | -0.42 | 4.17 | 5.58 | 5.86 | 0.00 | -0.01 | -0.38 | 1.365 | 1.905 | 144.83 | 41.0 |
| 7.6 | -1.35 | -2.57 | -1.14 | -0.12 | -0.05 | -0.36 | 4.27 | 5.42 | 5.81 | -0.10 | -0.03 | -0.43 | 1.369 | 1.887 | 145.36 | 40.5 |
| 7.7 | -1.45 | -2.66 | -1.39 | -0.04 | 0.00 | -0.33 | 4.35 | 5.30 | 5.73 | -0.11 | -0.07 | -0.45 | 1.343 | 1.908 | 148.88 | 41.3 |
| 7.8 | -1.57 | -2.77 | -1.58 | -0.01 | 0.03 | -0.30 | 4.24 | 5.05 | 5.41 | -0.06 | 0.01 | -0.50 | 1.286 | 1.905 | 150.59 | 42.1 |
| 7.9 | -1.54 | -2.81 | -1.53 | -0.04 | -0.05 | -0.18 | 4.08 | 4.77 | 5.11 | -0.07 | 0.05 | -0.53 | 1.243 | 1.872 | 149.92 | 41.9 |
| 8.0 | -1.47 | -2.79 | -1.47 | 0.03 | -0.10 | -0.11 | 4.04 | 4.51 | 5.00 | -0.06 | -0.03 | -0.43 | 1.223 | 1.846 | 149.66 | 41.5 |
| 8.1 | -1.46 | -2.80 | -1.51 | 0.03 | -0.05 | -0.11 | 4.06 | 4.24 | 4.91 | 0.02 | -0.07 | -0.40 | 1.200 | 1.834 | 150.56 | 41.7 |
| 8.2 | -1.55 | -2.71 | -1.52 | -0.02 | -0.03 | -0.10 | 4.10 | 3.94 | 4.76 | 0.05 | -0.06 | -0.36 | 1.173 | 1.818 | 151.08 | 41.9 |
| 8.3 | -1.71 | -2.50 | -1.53 | -0.10 | 0.00 | -0.14 | 4.00 | 3.75 | 4.70 | 0.06 | -0.03 | -0.39 | 1.152 | 1.800 | 151.44 | 41.9 |
| 8.4 | -1.78 | -2.42 | -1.62 | -0.14 | -0.03 | -0.05 | 3.85 | 3.73 | 4.57 | -0.05 | -0.01 | -0.42 | 1.130 | 1.793 | 152.69 | 42.1 |
| 8.5 | -1.82 | -2.45 | -1.57 | -0.05 | -0.05 | -0.04 | 3.71 | 3.59 | 4.42 | -0.09 | -0.04 | -0.38 | 1.099 | 1.776 | 152.96 | 42.2 |
| 8.6 | -1.83 | -2.37 | -1.56 | -0.01 | -0.03 | 0.03 | 3.56 | 3.44 | 4.43 | -0.06 | -0.04 | -0.39 | 1.083 | 1.758 | 153.26 | 42.2 |
| 8.7 | -1.81 | -2.32 | -1.64 | -0.01 | -0.05 | 0.07 | 3.45 | 3.36 | 4.40 | -0.03 | -0.03 | -0.30 | 1.067 | 1.750 | 154.34 | 42.2 |
| 8.8 | -1.83 | -2.32 | -1.84 | 0.01 | -0.06 | 0.04 | 3.37 | 3.24 | 4.33 | -0.02 | -0.06 | -0.26 | 1.040 | 1.754 | 156.42 | 42.9 |
| 8.9 | -1.85 | -2.28 | -1.90 | 0.00 | -0.03 | 0.04 | 3.25 | 3.11 | 4.05 | 0.06 | -0.08 | -0.26 | 1.000 | 1.734 | 156.44 | 43.2 |
| 9.0 | -1.83 | -2.25 | -1.85 | -0.08 | 0.00 | 0.07 | 3.15 | 3.00 | 4.00 | 0.04 | -0.08 | -0.23 | 0.985 | 1.716 | 156.57 | 43.1 |
| 9.1 | -1.86 | -2.21 | -1.97 | -0.07 | 0.02 | 0.04 | 3.07 | 2.88 | 3.90 | -0.01 | -0.05 | -0.17 | 0.959 | 1.712 | 157.88 | 43.6 |
| 9.2 | -1.90 | -2.18 | -2.02 | -0.05 | -0.01 | 0.02 | 2.92 | 2.79 | 3.74 | 0.02 | -0.02 | -0.19 | 0.925 | 1.700 | 158.53 | 44.2 |
| 9.3 | -1.82 | -2.15 | -2.02 | -0.10 | -0.04 | 0.05 | 2.76 | 2.65 | 3.60 | 0.02 | -0.05 | -0.17 | 0.897 | 1.673 | 157.71 | 44.2 |
| 9.4 | -1.79 | -2.09 | -2.07 | -0.11 | -0.05 | 0.02 | 2.73 | 2.56 | 3.54 | -0.02 | -0.08 | -0.14 | 0.885 | 1.662 | 158.38 | 44.3 |
| 9.5 | -1.80 | -2.06 | -2.18 | -0.09 | 0.01 | -0.02 | 2.63 | 2.47 | 3.34 | -0.05 | -0.13 | -0.14 | 0.851 | 1.655 | 159.36 | 45.0 |
| 9.6 | -1.80 | -2.03 | -2.14 | -0.05 | 0.06 | -0.02 | 2.54 | 2.36 | 3.14 | -0.04 | -0.09 | -0.18 | 0.821 | 1.632 | 158.83 | 45.3 |
| 9.7 | -1.83 | -1.95 | -2.13 | -0.07 | 0.05 | 0.03 | 2.41 | 2.25 | 3.03 | -0.02 | -0.06 | -0.17 | 0.795 | 1.612 | 158.49 | 45.6 |
| 9.8 | -1.74 | -1.89 | -2.13 | -0.09 | 0.08 | 0.03 | 2.25 | 2.21 | 2.87 | -0.04 | -0.04 | -0.12 | 0.770 | 1.585 | 157.42 | 45.5 |
| 9.9 | -1.66 | -1.88 | -2.08 | -0.07 | 0.06 | -0.03 | 2.21 | 2.12 | 2.79 | -0.06 | 0.00 | -0.11 | 0.758 | 1.565 | 157.04 | 45.4 |
| 10.0 | -1.65 | -1.81 | -2.16 | -0.05 | 0.02 | -0.04 | 2.13 | 2.02 | 2.68 | -0.06 | 0.01 | -0.17 | 0.732 | 1.552 | 157.35 | 46.0 |
| 10.1 | -1.58 | -1.75 | -2.15 | -0.05 | 0.00 | 0.00 | 2.04 | 1.98 | 2.47 | -0.05 | -0.01 | -0.18 | 0.709 | 1.526 | 156.22 | 46.0 |
| 10.2 | -1.56 | -1.73 | -2.09 | -0.04 | 0.01 | 0.03 | 1.99 | 1.94 | 2.30 | -0.07 | -0.03 | -0.15 | 0.689 | 1.506 | 155.69 | 46.2 |
| 10.5 | -1.40 | -1.64 | -1.89 | -0.04 | 0.02 | 0.03 | 1.85 | 1.70 | 1.95 | -0.05 | -0.01 | -0.16 | 0.640 | 1.432 | 152.41 | 46.0 |
| 11.0 | -1.28 | -1.45 | -1.59 | -0.04 | 0.02 | 0.06 | 1.65 | 1.39 | 1.64 | -0.06 | -0.02 | -0.14 | 0.585 | 1.335 | 148.88 | 45.7 |
| 11.5 | -1.12 | -1.18 | -1.37 | -0.01 | -0.01 | 0.11 | 1.33 | 1.20 | 1.40 | -0.05 | 0.02 | -0.11 | 0.534 | 1.227 | 143.03 | 44.7 |
| 12.0 | -0.98 | -1.04 | -1.14 | -0.01 | 0.01 | 0.09 | 1.19 | 1.06 | 1.18 | -0.04 | 0.01 | -0.07 | 0.500 | 1.143 | 138.97 | 43.8 |
| 12.5 | -0.87 | -0.88 | -0.97 | 0.00 | 0.01 | 0.07 | 1.01 | 0.91 | 1.02 | -0.04 | -0.01 | -0.02 | 0.463 | 1.058 | 134.09 | 43.2 |
| 13.0 | -0.72 | -0.72 | -0.81 | 0.00 | 0.01 | 0.06 | 0.90 | 0.79 | 0.88 | -0.02 | 0.01 | -0.02 | 0.441 | 0.973 | 128.25 | 41.6 |
| 13.5 | -0.57 | -0.59 | -0.68 | 0.01 | 0.01 | 0.05 | 0.90 | 0.75 | 0.82 | -0.01 | 0.02 | -0.01 | 0.455 | 0.906 | 123.90 | 38.1 |
| 14.0 | -0.56 | -0.49 | -0.62 | 0.00 | -0.01 | 0.02 | 0.78 | 0.67 | 0.76 | -0.04 | 0.00 | 0.03 | 0.428 | 0.861 | 122.12 | 38.5 |
| 14.5 | -0.54 | -0.43 | -0.52 | 0.00 | 0.00 | 0.03 | 0.62 | 0.57 | 0.65 | -0.01 | 0.00 | 0.01 | 0.382 | 0.802 | 117.93 | 40.2 |
| 15.0 | -0.40 | -0.34 | -0.45 | 0.01 | -0.01 | -0.01 | 0.52 | 0.50 | 0.56 | -0.01 | 0.00 | 0.02 | 0.363 | 0.726 | 110.40 | 39.1 |
| 15.5 | -0.32 | -0.25 | -0.34 | 0.00 | -0.01 | 0.00 | 0.45 | 0.45 | 0.48 | -0.01 | 0.01 | 0.01 | 0.350 | 0.654 | 102.79 | 37.7 |
| 16.0 | -0.24 | -0.18 | -0.26 | 0.00 | 0.00 | -0.01 | 0.40 | 0.39 | 0.43 | -0.01 | 0.00 | 0.01 | 0.346 | 0.587 | 95.17 | 35.8 |
| 16.5 | -0.15 | -0.10 | -0.19 | 0.01 | 0.00 | -0.01 | 0.34 | 0.36 | 0.36 | -0.01 | -0.01 | 0.00 | 0.344 | 0.512 | 85.59 | 33.4 |
| 17.0 | -0.06 | -0.03 | -0.11 | 0.01 | 0.00 | -0.01 | 0.31 | 0.31 | 0.32 | -0.01 | 0.00 | 0.00 | 0.355 | 0.440 | 75.88 | 30.0 |
| 17.5 | 0.00 | 0.03 | -0.04 | 0.00 | 0.00 | 0.00 | 0.29 | 0.30 | 0.28 | -0.01 | 0.00 | 0.00 | 0.375 | 0.383 | 67.89 | 26.5 |
| 18.0 | 0.05 | 0.07 | 0.03 | 0.01 | 0.00 | 0.00 | 0.25 | 0.27 | 0.24 | 0.00 | 0.00 | -0.01 | 0.394 | 0.327 | 59.63 | 23.3 |
| 18.5 | 0.10 | 0.12 | 0.08 | 0.01 | 0.00 | 0.00 | 0.24 | 0.26 | 0.23 | 0.00 | 0.00 | 0.00 | 0.425 | 0.284 | 53.29 | 19.6 |
| 19.0 | 0.13 | 0.15 | 0.13 | 0.00 | 0.00 | -0.01 | 0.21 | 0.22 | 0.20 | 0.00 | 0.00 | -0.01 | 0.444 | 0.240 | 46.25 | 17.2 |
| 19.5 | 0.18 | 0.20 | 0.18 | 0.00 | 0.00 | 0.00 | 0.18 | 0.20 | 0.19 | 0.00 | 0.00 | -0.01 | 0.476 | 0.202 | 39.95 | 14.3 |
| 20.0 | 0.22 | 0.24 | 0.21 | 0.00 | 0.00 | 0.00 | 0.16 | 0.18 | 0.18 | 0.00 | 0.00 | 0.00 | 0.504 | 0.172 | 34.81 | 12.0 |
| 20.5 | 0.26 | 0.27 | 0.25 | 0.00 | 0.00 | 0.00 | 0.15 | 0.17 | 0.16 | 0.00 | 0.00 | 0.00 | 0.532 | 0.148 | 30.81 | 10.2 |
| 21.0 | 0.30 | 0.30 | 0.28 | 0.00 | 0.00 | 0.00 | 0.14 | 0.15 | 0.14 | 0.00 | 0.00 | 0.00 | 0.559 | 0.129 | 27.45 | 8.6 |

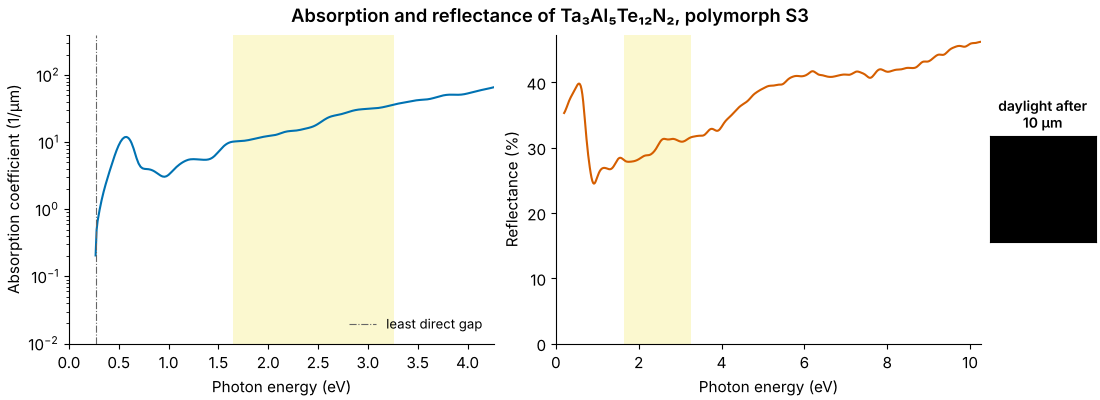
The absorption coefficient of the mean permittivity (left), and the reflectance face on as a mean over polarisations, smoothed by 0.05 eV (middle), moved up by 0.15 eV to HSE06's gap. Yellow marks the visible range. The square is the colour of daylight after 10 µm of the crystal, with no loss to reflection.

Daylight that has passed 10 µm of the crystal has the CIELAB coordinates L* 0, a* 0, b* 0, which is black. With no shift it has L* 0, a* 0, b* 0, which is black. Daylight and the eye are the CIE's standards, D65 and the observer of 1931.

These are the most prominent peaks of the mean ε₂ between bands below 10 eV, after smoothing by 0.1 eV. The shares are those of the transitions within 0.25 eV of each, by the shells on which they start and end.

| Energy (eV) | ε₂ | Largest shares |
| --- | --- | --- |
| 0.52 | 10.51 | Te p → Ta d 40%, Ta d → Ta d 24% and Te p → Te p 13% |
| 4.88 | 10.88 | Te p → Ta d 30% and Te p → Te p 17% |

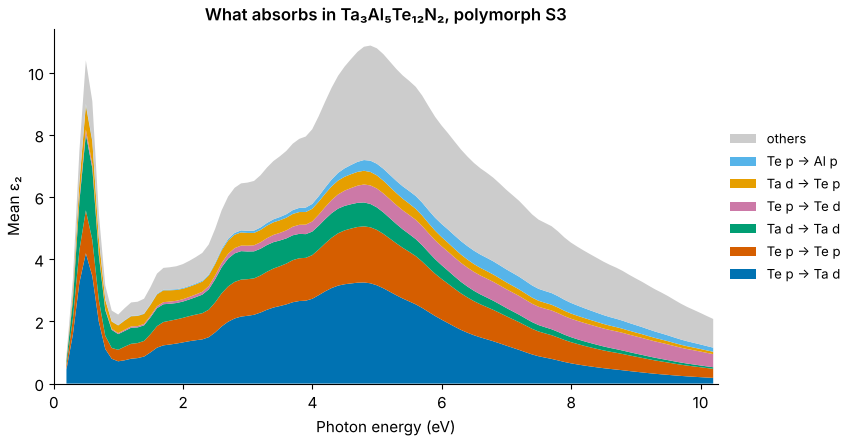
The mean ε₂, moved up by 0.15 eV to HSE06's gap, smoothed by 0.1 eV and split by the shells on which its transitions start and end. The shares are those at the coarser mesh's points, by the states' weights in the atoms' spheres.

#### Energy loss and films

A fast electron loses energy in proportion to −Im(1/ε), which peaks at a plasmon, where ε₁ passes through zero. A peak at which ε₁ stays far from zero comes from transitions between bands, and the main plasmon can lie above the range shown. Local fields, which are left out, move such peaks, and transitions above 30 eV count here only by their static part.

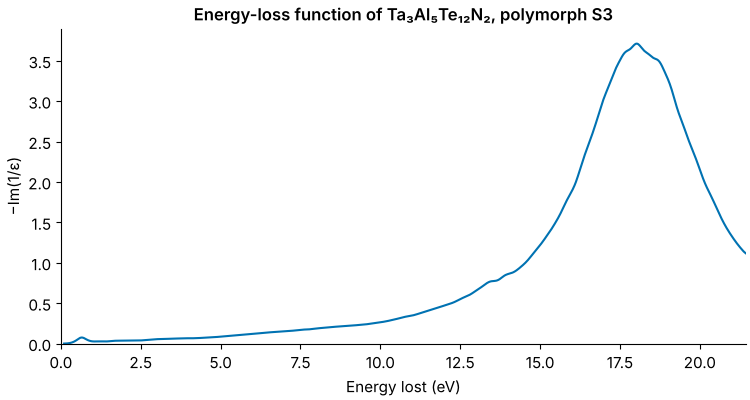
The loss function of the mean permittivity, as fast electrons would see it at small angles, moved up by 0.15 eV to HSE06's gap, smoothed by 0.1 eV.

| Peak (eV) | −Im(1/ε) | ε₁ there | ε₂ there |
| --- | --- | --- | --- |
| 18.02 | 3.71 | 0.05 | 0.26 |

A free-standing film of thickness d passes the share |(1 − r²) e^(iδ) / (1 − r² e^(2iδ))|² of the light, with r = (√ε − 1)/(√ε + 1) and δ = 2π √ε d/λ. The table gives it in %, for the mean permittivity.

| Wavelength (nm) | 50 nm | 200 nm | 1000 nm |
| --- | --- | --- | --- |
| 193 | 0.1 | 0.0 | 0.0 |
| 248 | 0.3 | 0.0 | 0.0 |
| 355 | 7.0 | 0.0 | 0.0 |
| 405 | 11.5 | 0.1 | 0.0 |
| 486 | 16.8 | 0.7 | 0.0 |
| 589 | 21.3 | 3.8 | 0.0 |
| 656 | 22.4 | 5.7 | 0.0 |
| 1064 | 33.9 | 20.0 | 0.3 |
| 1550 | 51.3 | 27.5 | 1.2 |
| 2500 | 24.1 | 6.2 | 0.0 |

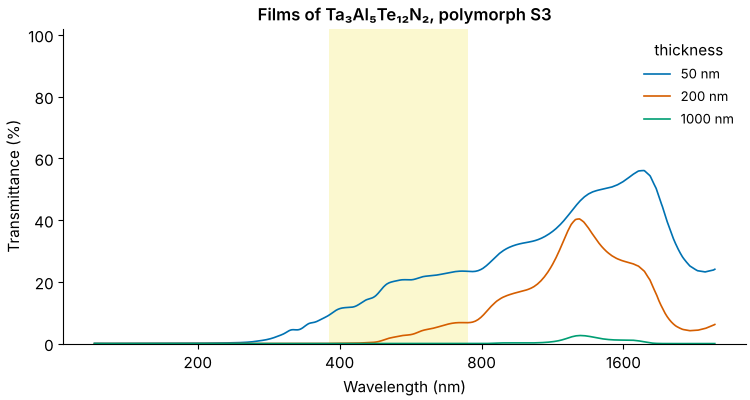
The transmittance of free-standing films of fine grains, with their interference fringes, moved up by 0.15 eV to HSE06's gap. Yellow marks the visible range.

#### Error bars

Each value was found again from the coarser mesh's spectrum, and with the gap raised by its own error bar. Its error bar is the root of the sum of the two changes' squares. That covers the sampling of the Brillouin zone alone. The last column has each value with r²SCAN+rVV10's own gap, and so shows how much it hangs on the functional. Neither covers excitons, local fields or the lattice's motion.

|  | Finer mesh | Coarser mesh | Gap raised by its error bar | ± | With no shift |
| --- | --- | --- | --- | --- | --- |
| Mean electronic permittivity after the shift | 14.982 | 14.041 | 14.644 | 1.000 | 17.508 |
| Least principal permittivity | 10.046 | 9.461 | 9.917 | 0.600 | 10.965 |
| Greatest principal permittivity | 22.930 | 20.471 | 22.187 | 2.568 | 28.619 |
| Energy at which absorption first reaches 1 per µm (eV) | 0.309 | 0.344 | 0.329 | 0.041 | 0.200 |
| Absorption 0.5 eV above the least direct gap (1/µm) | 4.00 | 2.88 | 4.15 | 1.12 | 3.12 |
| Absorption 1 eV above the least direct gap (1/µm) | 5.58 | 7.09 | 5.71 | 1.52 | 4.86 |
| Reflectance at 589 nm (%) | 28.69 | 28.47 | 28.50 | 0.29 | 29.06 |

The error bar of HSE06's gaps is the 0.0252 eV between its two meshes, and covers the mesh alone.

#### Limits

The shift rests on HSE06. Another hybrid can give another gap, which the error bars don't cover.

Gaussians at a few k-points give the absorption just above the edge as separate bumps, and what they spill under the least direct gap is cut from ε₂ but kept in ε₁. So the onset and any thin film's efficiency are rough.



Further known sources of error: the limited number of empty bands.

## Carrier masses of Ta3Al5Te12N2 (S3)

The bands are VASP's, in r²SCAN, with a Hubbard U where the polymorph has one.

The values are those of state S3, which stands for the polymorph.

### The bands

The cell, in Å, is the one relaxed in r²SCAN+rVV10, with 44 atoms. Tensors below are in its Cartesian frame, directions in square brackets are the nearest short multiples of its vectors, within 8°, and k-points are fractions of its reciprocal vectors.

```
    7.8796     0.0183    -0.0041
   -0.9037    10.6649     0.0006
   -0.9824    -2.0917    15.6667
```

The density was found in r²SCAN without spin–orbit coupling, in VASP, with plane waves to 500 eV on a 4×3×2 mesh. rVV10, which serves the forces, is left out.

VASP printed these iterations, with the energy, its change and the residuals:

```
       N       E                     dE             d eps       ncg     rms          rms(c)
DAV:   1    -0.104490972398E+04   -0.10449E+04   -0.11114E+01  5360   0.105E+01    0.762E+01
DAV:   2    -0.104481477689E+04    0.94947E-01   -0.90204E-01  6560   0.332E+00    0.487E+01
DAV:   3    -0.104483046660E+04   -0.15690E-01   -0.43952E-01  6160   0.199E+00    0.206E+00
DAV:   4    -0.104482068449E+04    0.97821E-02   -0.14727E-01  6232   0.125E+00    0.127E+00
DAV:   5    -0.104481759114E+04    0.30934E-02   -0.23094E-02  6080   0.538E-01    0.109E+00
DAV:   6    -0.104481753084E+04    0.60292E-04   -0.72266E-03  7176   0.212E-01    0.845E-01
DAV:   7    -0.104481741920E+04    0.11164E-03   -0.13464E-03  6248   0.122E-01    0.354E-01
DAV:   8    -0.104481751106E+04   -0.91860E-04   -0.11914E-03  5608   0.851E-02    0.980E-02
DAV:   9    -0.104481750216E+04    0.89007E-05   -0.40286E-04  5752   0.606E-02    0.112E-01
DAV:  10    -0.104481750366E+04   -0.15046E-05   -0.10439E-04  3888   0.258E-02    0.912E-02
DAV:  11    -0.104481749102E+04    0.12639E-04   -0.19019E-05  3168   0.302E-02    0.448E-02
DAV:  12    -0.104481749733E+04   -0.63082E-05   -0.44924E-05  3184   0.218E-02
   1 F= -.10448175E+04 E0= -.10448175E+04  d E =-.686165E-04
```

Transport needs the bands' slopes within a few kT of each edge, which a uniform mesh smooths over where a valley is narrow. So the levels were found on a 6×4×4 mesh, and its spacing was then halved, up to three times, wherever a band bends sharply near an edge. That gave 90 distinct k-points, 52 of them on the uniform mesh. 12 valence and 6 conduction bands come within 1.2 eV of the edges, and BoltzTraP2 fitted each by a Fourier series that reaches 116 Å in real space. The density, the levels and the fit took 5558 s on 16 CPUs (AMD EPYC).

These are the levels in eV that VASP returned at those k-points, beginning with the nearest to either edge. V1 is the highest valence level and C1 the lowest conduction level.

| k | V3 | V2 | V1 | C1 | C2 | C3 |
| --- | --- | --- | --- | --- | --- | --- |
| (0.5, 0.5, 0) | 4.2195 | 4.2491 | 4.7132 | 5.1802 | 5.1930 | 5.4989 |
| (0, 0, 0) | 4.4517 | 4.4650 | 4.7110 | 4.8225 | 5.4106 | 5.6739 |
| (0, 0, 0.125) | 4.4508 | 4.4710 | 4.7083 | 4.8240 | 5.4080 | 5.6738 |
| (0.083, 0, −0.125) | 4.3833 | 4.4982 | 4.7103 | 4.8538 | 5.4140 | 5.6732 |
| (0, 0, 0.25) | 4.4481 | 4.4863 | 4.7018 | 4.8269 | 5.4017 | 5.6736 |
| (0.083, 0, −0.25) | 4.3902 | 4.5018 | 4.7084 | 4.8518 | 5.4087 | 5.6743 |
| (0.083, 0, 0) | 4.3762 | 4.4978 | 4.7067 | 4.8588 | 5.4155 | 5.6724 |
| (0, 0, 0.375) | 4.4458 | 4.5022 | 4.6951 | 4.8293 | 5.3957 | 5.6732 |
| (0.083, 0.125, −0.125) | 4.3731 | 4.4990 | 4.7058 | 4.8656 | 5.3943 | 5.6500 |
| (0.083, 0.125, −0.25) | 4.3837 | 4.4991 | 4.7057 | 4.8633 | 5.3941 | 5.6516 |
| (0, 0, 0.5) | 4.4449 | 4.5090 | 4.6922 | 4.8301 | 5.3932 | 5.6730 |
| (0, 0.125, −0.125) | 4.4514 | 4.4646 | 4.7047 | 4.8322 | 5.3998 | 5.6497 |
| (0, 0.125, 0) | 4.4504 | 4.4658 | 4.7035 | 4.8309 | 5.3969 | 5.6499 |
| (0, 0.125, 0.125) | 4.4482 | 4.4777 | 4.6974 | 4.8323 | 5.3921 | 5.6501 |
| (0.5, 0.5, 0.25) | 4.2131 | 4.2571 | 4.7028 | 5.1753 | 5.2104 | 5.4925 |
| (0.167, 0, −0.25) | 4.2796 | 4.5030 | 4.7021 | 4.9370 | 5.4180 | 5.6178 |
| (0.083, 0, −0.375) | 4.3919 | 4.5083 | 4.7019 | 4.8537 | 5.4029 | 5.6747 |
| (0, 0.125, 0.25) | 4.4447 | 4.4955 | 4.6896 | 4.8351 | 5.3884 | 5.6500 |
| (0.083, 0, 0.125) | 4.3728 | 4.5006 | 4.7002 | 4.8633 | 5.4122 | 5.6721 |
| (0.083, −0.125, −0.125) | 4.3815 | 4.5104 | 4.7002 | 4.8544 | 5.4082 | 5.6561 |
| (0, 0.125, −0.25) | 4.4493 | 4.4766 | 4.7001 | 4.8357 | 5.3988 | 5.6495 |
| (0.083, −0.125, 0) | 4.3765 | 4.5072 | 4.6995 | 4.8584 | 5.4129 | 5.6547 |
| (0.167, 0, 0) | 4.2719 | 4.4999 | 4.6991 | 4.9467 | 5.4242 | 5.6103 |
| (0, 0.125, 0.375) | 4.4425 | 4.5090 | 4.6842 | 4.8378 | 5.3876 | 5.6496 |
| (0, 0.125, −0.375) | 4.4453 | 4.4955 | 4.6921 | 4.8387 | 5.3947 | 5.6493 |
| (0, 0.125, 0.5) | 4.4426 | 4.5091 | 4.6852 | 4.8394 | 5.3901 | 5.6493 |
| (0.083, 0, 0.5) | 4.3875 | 4.5131 | 4.6951 | 4.8582 | 5.3999 | 5.6743 |
| (0.083, −0.125, −0.25) | 4.3826 | 4.5172 | 4.6951 | 4.8560 | 5.4040 | 5.6578 |
| (0.083, 0, 0.25) | 4.3744 | 4.5064 | 4.6944 | 4.8647 | 5.4063 | 5.6725 |
| (0.083, −0.125, 0.125) | 4.3710 | 4.5083 | 4.6940 | 4.8656 | 5.4153 | 5.6543 |
| (0.333, 0.5, 0) | 4.2058 | 4.3867 | 4.6937 | 5.1290 | 5.3039 | 5.4381 |
| (0.5, 0.5, 0.5) | 4.2111 | 4.2604 | 4.6934 | 5.1758 | 5.2215 | 5.4859 |
| (0.167, 0, 0.5) | 4.2758 | 4.5063 | 4.6924 | 4.9366 | 5.4096 | 5.6222 |
| (0.083, 0, 0.375) | 4.3803 | 4.5121 | 4.6922 | 4.8626 | 5.4012 | 5.6734 |
| (0.167, 0, 0.25) | 4.2667 | 4.5024 | 4.6899 | 4.9454 | 5.4155 | 5.6143 |
| (0.5, 0.25, 0) | 4.2462 | 4.2944 | 4.6891 | 5.1457 | 5.2860 | 5.4502 |
| (0.083, 0.25, −0.25) | 4.3752 | 4.5146 | 4.6890 | 4.8842 | 5.3584 | 5.6172 |
| (0.333, 0.5, −0.25) | 4.1944 | 4.3983 | 4.6889 | 5.1303 | 5.3157 | 5.4289 |
| (0.333, −0.25, −0.25) | 4.2040 | 4.4005 | 4.6878 | 5.1381 | 5.3211 | 5.4681 |
| (0.167, 0.25, −0.25) | 4.2752 | 4.5307 | 4.6877 | 4.9470 | 5.3589 | 5.6205 |
| (0.083, −0.125, −0.375) | 4.3790 | 4.5244 | 4.6877 | 4.8619 | 5.4027 | 5.6586 |
| (0.083, −0.125, 0.25) | 4.3677 | 4.5140 | 4.6872 | 4.8714 | 5.4137 | 5.6550 |
| (0.333, −0.25, 0) | 4.2207 | 4.4014 | 4.6859 | 5.1534 | 5.3218 | 5.4637 |
| (0.5, 0.25, −0.25) | 4.2358 | 4.3012 | 4.6855 | 5.1371 | 5.2944 | 5.4449 |
| (0.333, 0.25, 0) | 4.1874 | 4.4351 | 4.6854 | 5.1007 | 5.3464 | 5.4097 |
| (0.167, 0.25, 0) | 4.2665 | 4.5263 | 4.6852 | 4.9466 | 5.3616 | 5.6036 |
| (0, 0.25, −0.125) | 4.4590 | 4.4657 | 4.6849 | 4.8582 | 5.3646 | 5.6065 |
| (0.5, 0.25, 0.25) | 4.2348 | 4.2979 | 4.6838 | 5.1214 | 5.3083 | 5.4462 |
| (0.083, 0.25, −0.375) | 4.3865 | 4.5182 | 4.6829 | 4.8810 | 5.3604 | 5.6179 |
| (0.083, −0.125, 0.5) | 4.3730 | 4.5267 | 4.6826 | 4.8686 | 5.4048 | 5.6580 |
| (0.333, 0.5, 0.25) | 4.2091 | 4.3942 | 4.6825 | 5.1314 | 5.3167 | 5.4358 |
| (0.083, −0.125, 0.375) | 4.3685 | 4.5220 | 4.6825 | 4.8726 | 5.4092 | 5.6565 |
| (0, 0.25, −0.25) | 4.4540 | 4.4771 | 4.6822 | 4.8585 | 5.3671 | 5.6071 |
| (0, 0.25, 0) | 4.4591 | 4.4696 | 4.6814 | 4.8595 | 5.3629 | 5.6056 |
| (0.333, −0.25, 0.5) | 4.1975 | 4.4014 | 4.6813 | 5.1363 | 5.3300 | 5.4621 |
| (0.333, 0.25, −0.25) | 4.1870 | 4.4425 | 4.6809 | 5.1054 | 5.3554 | 5.3990 |
| (0.5, 0.25, 0.5) | 4.2264 | 4.3028 | 4.6805 | 5.1171 | 5.3122 | 5.4409 |
| (0.167, −0.25, −0.25) | 4.2528 | 4.5267 | 4.6797 | 4.9549 | 5.4014 | 5.5962 |
| (0.333, 0, −0.25) | 4.1969 | 4.4371 | 4.6794 | 5.1193 | 5.3517 | 5.4374 |
| (0.333, 0.5, 0.5) | 4.1945 | 4.4051 | 4.6789 | 5.1323 | 5.3287 | 5.4258 |
| (0.333, −0.25, 0.25) | 4.2141 | 4.4028 | 4.6783 | 5.1506 | 5.3309 | 5.4581 |
| (0.333, 0, 0) | 4.2026 | 4.4409 | 4.6782 | 5.1329 | 5.3430 | 5.4392 |
| (0.167, −0.25, 0) | 4.2558 | 4.5239 | 4.6779 | 4.9562 | 5.4019 | 5.5874 |
| (0.083, −0.25, 0.125) | 4.3659 | 4.5284 | 4.6763 | 4.8791 | 5.3837 | 5.6134 |
| (0.333, 0.25, 0.25) | 4.1835 | 4.4383 | 4.6760 | 5.0988 | 5.3514 | 5.4124 |
| (0.333, 0, 0.5) | 4.1921 | 4.4363 | 4.6756 | 5.1040 | 5.3391 | 5.4536 |
| (0, 0.25, −0.375) | 4.4490 | 4.4966 | 4.6738 | 4.8601 | 5.3688 | 5.6071 |
| (0.333, 0, 0.25) | 4.1964 | 4.4401 | 4.6747 | 5.1149 | 5.3336 | 5.4541 |
| (0, 0.25, 0.5) | 4.4454 | 4.5148 | 4.6640 | 4.8617 | 5.3690 | 5.6062 |
| (0.167, 0.25, 0.5) | 4.2795 | 4.5372 | 4.6737 | 4.9417 | 5.3624 | 5.6257 |
| (0, 0.25, 0.25) | 4.4486 | 4.5074 | 4.6650 | 4.8622 | 5.3653 | 5.6048 |
| (0.167, 0.25, 0.25) | 4.2696 | 4.5320 | 4.6727 | 4.9417 | 5.3654 | 5.6080 |
| (0.333, 0.25, 0.5) | 4.1787 | 4.4457 | 4.6718 | 5.1038 | 5.3560 | 5.4045 |
| (0.083, −0.25, 0.25) | 4.3613 | 4.5346 | 4.6696 | 4.8839 | 5.3866 | 5.6143 |
| (0.5, 0, 0.5) | 4.2279 | 4.3565 | 4.6695 | 5.0833 | 5.3695 | 5.4100 |
| (0.167, −0.25, 0.5) | 4.2472 | 4.5316 | 4.6686 | 4.9626 | 5.4084 | 5.6035 |
| (0.5, 0, 0.25) | 4.2375 | 4.3573 | 4.6676 | 5.1044 | 5.3527 | 5.4189 |
| (0.167, 0.5, −0.25) | 4.2519 | 4.5521 | 4.6668 | 4.9783 | 5.3249 | 5.5974 |
| (0.5, 0, 0) | 4.2483 | 4.3576 | 4.6656 | 5.1318 | 5.3312 | 5.4267 |
| (0.167, −0.25, 0.25) | 4.2522 | 4.5285 | 4.6650 | 4.9639 | 5.4092 | 5.5934 |
| (0.167, 0.5, 0) | 4.2584 | 4.5459 | 4.6595 | 4.9763 | 5.3252 | 5.5799 |
| (0, 0.375, −0.25) | 4.4594 | 4.4978 | 4.6558 | 4.8906 | 5.3221 | 5.5838 |
| (0.167, 0.5, 0.5) | 4.2613 | 4.5683 | 4.6510 | 4.9728 | 5.3226 | 5.6056 |
| (0, 0.375, −0.375) | 4.4559 | 4.5140 | 4.6476 | 4.8886 | 5.3236 | 5.5855 |
| (0.083, −0.375, 0.25) | 4.3690 | 4.5585 | 4.6456 | 4.9039 | 5.3356 | 5.5922 |
| (0, 0.5, 0) | 4.4658 | 4.5008 | 4.6430 | 4.9123 | 5.3059 | 5.5737 |
| (0.167, 0.5, 0.25) | 4.2708 | 4.5633 | 4.6425 | 4.9712 | 5.3232 | 5.5876 |
| (0.083, −0.375, 0.375) | 4.3645 | 4.5687 | 4.6400 | 4.9058 | 5.3374 | 5.5956 |
| (0, 0.5, 0.25) | 4.4619 | 4.5182 | 4.6366 | 4.9075 | 5.3043 | 5.5781 |
| (0, 0.5, 0.5) | 4.4582 | 4.5380 | 4.6251 | 4.9028 | 5.3026 | 5.5824 |

BoltzTraP2 returned 4.7131 eV for the valence band's top and 4.8225 eV for the conduction band's bottom. Their difference is a gap of 0.109 eV, against 0.120 eV in the run that relaxed the cell, which had rVV10 and other settings. A semilocal gap is too narrow, and a hybrid functional widens it by mixing in exact exchange. In separate runs in our DFT code, the dielectric-dependent hybrid of r²SCAN made this state's gap 0.189 eV wider than r²SCAN did, so for transport the two sides were moved that much further apart. That matters only for carriers that heat excites across it, and leaves the masses as they are.

A series can swing between its points, so 32 further k-points beside the edges were calculated and kept out of the fit:

| k | V1 calculated | V1 fitted | C1 calculated | C1 fitted |
| --- | --- | --- | --- | --- |
| (0.012, −0.007, 0.011) | 4.7108 | 4.7108 | 4.8234 | 4.8234 |
| (0.009, 0.039, −0.028) | 4.7106 | 4.7106 | 4.8239 | 4.8240 |
| (−0.032, 0.024, 0.071) | 4.7104 | 4.7103 | 4.8263 | 4.8266 |
| (−0.059, 0.102, −0.057) | 4.7023 | 4.7023 | 4.8438 | 4.8439 |
| (0.012, −0.007, 0.261) | 4.7000 | 4.7001 | 4.8293 | 4.8292 |
| (0.009, 0.039, 0.222) | 4.7001 | 4.7003 | 4.8281 | 4.8280 |
| (−0.032, 0.024, 0.321) | 4.6998 | 4.6996 | 4.8296 | 4.8299 |
| (−0.059, 0.102, 0.193) | 4.7004 | 4.7004 | 4.8387 | 4.8389 |
| (0.012, −0.007, −0.489) | 4.6923 | 4.6923 | 4.8306 | 4.8306 |
| (0.009, 0.039, 0.472) | 4.6916 | 4.6916 | 4.8313 | 4.8313 |
| (−0.032, 0.024, −0.429) | 4.6919 | 4.6921 | 4.8361 | 4.8362 |
| (−0.059, 0.102, 0.443) | 4.6868 | 4.6870 | 4.8490 | 4.8491 |
| (0.012, 0.243, 0.011) | 4.6824 | 4.6826 | 4.8595 | 4.8591 |
| (0.009, 0.289, −0.028) | 4.6742 | 4.6745 | 4.8722 | 4.8713 |
| (−0.032, 0.274, 0.071) | 4.6729 | 4.6725 | 4.8673 | 4.8680 |
| (−0.059, 0.352, −0.057) | 4.6593 | 4.6593 | 4.8925 | 4.8932 |
| (0.012, 0.243, −0.239) | 4.6855 | 4.6856 | 4.8576 | 4.8576 |
| (0.009, 0.289, −0.278) | 4.6738 | 4.6740 | 4.8690 | 4.8690 |
| (−0.032, 0.274, −0.179) | 4.6759 | 4.6756 | 4.8655 | 4.8657 |
| (−0.059, 0.352, −0.307) | 4.6496 | 4.6487 | 4.8909 | 4.8909 |
| (0.178, −0.007, −0.239) | 4.7007 | 4.7006 | 4.9521 | 4.9528 |
| (0.175, 0.039, −0.278) | 4.7002 | 4.7004 | 4.9475 | 4.9475 |
| (0.135, 0.024, −0.179) | 4.7068 | 4.7070 | 4.9029 | 4.9021 |
| (0.108, 0.102, −0.307) | 4.7044 | 4.7045 | 4.8788 | 4.8780 |
| (−0.488, 0.493, 0.011) | 4.7131 | 4.7130 | 5.1802 | 5.1800 |
| (−0.491, −0.461, −0.028) | 4.7121 | 4.7120 | 5.1710 | 5.1777 |
| (0.468, −0.476, 0.071) | 4.7110 | 4.7108 | 5.1799 | 5.1793 |
| (0.441, −0.398, −0.057) | 4.7063 | 4.7057 | 5.1702 | 5.1740 |
| (−0.488, 0.493, 0.261) | 4.7021 | 4.7022 | 5.1750 | 5.1746 |
| (−0.491, −0.461, 0.222) | 4.7040 | 4.7038 | 5.1757 | 5.1753 |
| (0.468, −0.476, 0.321) | 4.6976 | 4.6977 | 5.1764 | 5.1755 |
| (0.441, −0.398, 0.193) | 4.7001 | 4.6998 | 5.1777 | 5.1766 |

Over all the bands, weighted by how near each level is to its edge, the root mean square miss is 1.7 meV. The series doesn't overshoot the calculated edges.

### Valleys and band edges

A valley is a minimum of a band's distance from the gap. Minima with a barrier of under 15 meV between them count as one valley, which is placed at a point of symmetry if it holds one, and its depth is that of its lowest point. These lie within 0.3 eV of their edge. Copies are those that symmetry makes, less any that are joined in that way, and more copies or bands hold more carriers at the same energy.

| Carriers | k | Depth (eV) | Copies | Bands |
| --- | --- | --- | --- | --- |
| holes | (0.5, 0.5, 0) | 0.000 | 1 | 1 |
| holes | (0, 0, 0) | 0.002 | 1 | 1 |
| holes | (0.125, −0.417, 0.375) | 0.131 | 2 | 1 |
| holes | (0, 0.5, 0) | 0.247 | 1 | 1 |
| electrons | (0, 0, 0) | 0.000 | 1 | 1 |
| electrons | (0.5, 0, 0.5) | 0.261 | 1 | 1 |

The highest valence band is 0.09 eV wide among the calculated points, and the lowest conduction band 0.36 eV.

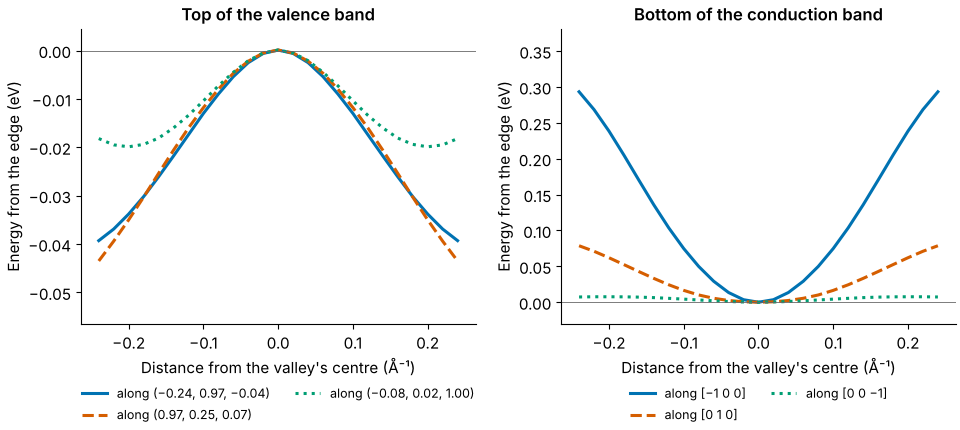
The interpolated bands of Ta3Al5Te12N2 (S3) near each edge, in r²SCAN, along the three principal axes of that side's conductivity. Thick lines are the band at the edge, and thin ones any of the next three that come into view. The two panels have their own scales.

The band at the holes' edge, in eV from that edge, through k = (0.5, 0.5, 0):

| Distance (Å⁻¹) | Along (−0.24, 0.97, −0.04) | Along (0.97, 0.25, 0.07) | Along (−0.08, 0.02, 1.00) |
| --- | --- | --- | --- |
| −0.24 | −0.0393 | −0.0435 | −0.0182 |
| −0.22 | −0.0369 | −0.0394 | −0.0195 |
| −0.20 | −0.0338 | −0.0350 | −0.0199 |
| −0.18 | −0.0302 | −0.0303 | −0.0194 |
| −0.16 | −0.0261 | −0.0254 | −0.0181 |
| −0.14 | −0.0218 | −0.0206 | −0.0160 |
| −0.12 | −0.0174 | −0.0160 | −0.0134 |
| −0.10 | −0.0130 | −0.0118 | −0.0104 |
| −0.08 | −0.0090 | −0.0080 | −0.0073 |
| −0.06 | −0.0054 | −0.0047 | −0.0045 |
| −0.04 | −0.0025 | −0.0022 | −0.0021 |
| −0.02 | −0.0006 | −0.0005 | −0.0005 |
| 0.00 | 0.0001 | 0.0001 | 0.0001 |
| 0.02 | −0.0006 | −0.0005 | −0.0005 |
| 0.04 | −0.0025 | −0.0022 | −0.0021 |
| 0.06 | −0.0054 | −0.0047 | −0.0045 |
| 0.08 | −0.0090 | −0.0080 | −0.0073 |
| 0.10 | −0.0130 | −0.0118 | −0.0104 |
| 0.12 | −0.0174 | −0.0160 | −0.0134 |
| 0.14 | −0.0218 | −0.0206 | −0.0160 |
| 0.16 | −0.0261 | −0.0254 | −0.0181 |
| 0.18 | −0.0302 | −0.0303 | −0.0194 |
| 0.20 | −0.0338 | −0.0350 | −0.0199 |
| 0.22 | −0.0369 | −0.0394 | −0.0195 |
| 0.24 | −0.0393 | −0.0435 | −0.0182 |

Its rise is its mean move away from the gap at ±0.04 Å⁻¹, and a parabola has m/mₑ = 3.81 eV Å² × k² over that rise. These masses are the fitted series' at this one point, and the next section's average over all the warm carriers.

| Along | Rise (meV) | Mass (mₑ) |
| --- | --- | --- |
| (−0.24, 0.97, −0.04) | 2.60 | 2.3 |
| (0.97, 0.25, 0.07) | 2.30 | 2.7 |
| (−0.08, 0.02, 1.00) | 2.20 | 2.8 |

The band at the electrons' edge, in eV from that edge, through k = (0, 0, 0):

| Distance (Å⁻¹) | Along [−1 0 0] | Along [0 1 0] | Along [0 0 −1] |
| --- | --- | --- | --- |
| −0.24 | 0.2933 | 0.0787 | 0.0073 |
| −0.22 | 0.2685 | 0.0710 | 0.0076 |
| −0.20 | 0.2385 | 0.0620 | 0.0076 |
| −0.18 | 0.2050 | 0.0524 | 0.0075 |
| −0.16 | 0.1701 | 0.0427 | 0.0071 |
| −0.14 | 0.1357 | 0.0332 | 0.0064 |
| −0.12 | 0.1036 | 0.0243 | 0.0054 |
| −0.10 | 0.0748 | 0.0165 | 0.0043 |
| −0.08 | 0.0499 | 0.0101 | 0.0031 |
| −0.06 | 0.0293 | 0.0055 | 0.0020 |
| −0.04 | 0.0135 | 0.0024 | 0.0010 |
| −0.02 | 0.0035 | 0.0006 | 0.0003 |
| 0.00 | 0.0000 | 0.0000 | 0.0000 |
| 0.02 | 0.0035 | 0.0006 | 0.0003 |
| 0.04 | 0.0135 | 0.0024 | 0.0010 |
| 0.06 | 0.0293 | 0.0055 | 0.0020 |
| 0.08 | 0.0499 | 0.0101 | 0.0031 |
| 0.10 | 0.0748 | 0.0165 | 0.0043 |
| 0.12 | 0.1036 | 0.0243 | 0.0054 |
| 0.14 | 0.1357 | 0.0332 | 0.0064 |
| 0.16 | 0.1701 | 0.0427 | 0.0071 |
| 0.18 | 0.2050 | 0.0524 | 0.0075 |
| 0.20 | 0.2385 | 0.0620 | 0.0076 |
| 0.22 | 0.2685 | 0.0710 | 0.0076 |
| 0.24 | 0.2933 | 0.0787 | 0.0073 |

Its rises and masses are found in the same way. A rise that is smaller than the fit's miss gives only a rough mass.

| Along | Rise (meV) | Mass (mₑ) |
| --- | --- | --- |
| [−1 0 0] | 13.50 | 0.45 |
| [0 1 0] | 2.40 | 2.5 |
| [0 0 −1] | 1.00 | 6.1 |

### Effective masses

The mass that counts for conduction averages over every valley and band that the carriers occupy. With one time τ between collisions, σ = ne²τ/m, so the calculated σ/τ and n give the tensor 1/m without any knowledge of τ.

For holes at 300 K, BoltzTraP2 returned these densities and conductivities, with σ/τ in 10¹⁶ S/(m s):

| Fermi level into the band (eV) | Holes per cm³ | xx | xy | xz | yy | yz | zz |
| --- | --- | --- | --- | --- | --- | --- | --- |
| −0.270 | 1.36×10¹⁶ | 0.0025 | −0.0003 | 0.0001 | 0.0037 | −0.0001 | 0.0015 |
| −0.250 | 2.95×10¹⁶ | 0.0053 | −0.0007 | 0.0002 | 0.0081 | −0.0002 | 0.0033 |
| −0.230 | 6.40×10¹⁶ | 0.0116 | −0.0016 | 0.0004 | 0.0175 | −0.0003 | 0.0071 |
| −0.210 | 1.39×10¹⁷ | 0.0251 | −0.0034 | 0.0009 | 0.0379 | −0.0007 | 0.0154 |
| −0.190 | 3.01×10¹⁷ | 0.0544 | −0.0073 | 0.0019 | 0.0820 | −0.0016 | 0.0333 |
| −0.170 | 6.52×10¹⁷ | 0.1179 | −0.0159 | 0.0041 | 0.1777 | −0.0034 | 0.0721 |
| −0.150 | 1.41×10¹⁸ | 0.2553 | −0.0344 | 0.0089 | 0.3849 | −0.0074 | 0.1560 |
| −0.130 | 3.06×10¹⁸ | 0.5521 | −0.0744 | 0.0192 | 0.8322 | −0.0161 | 0.3373 |
| −0.110 | 6.60×10¹⁸ | 1.1904 | −0.1605 | 0.0412 | 1.7945 | −0.0349 | 0.7266 |
| −0.090 | 1.42×10¹⁹ | 2.5508 | −0.3447 | 0.0877 | 3.8460 | −0.0753 | 1.5545 |
| −0.070 | 3.04×10¹⁹ | 5.3951 | −0.7328 | 0.1829 | 8.1382 | −0.1617 | 3.2768 |
| −0.050 | 6.40×10¹⁹ | 11.1088 | −1.5248 | 0.3663 | 16.7701 | −0.3435 | 6.7001 |

Between those rows, the 6.3×10¹⁷ holes per cm³ of a net doping of 10¹⁷ have this σ/τ, in the same unit:

```
    0.114676    -0.015432     0.003992
   -0.015432     0.172840    -0.003339
    0.003992    -0.003339     0.070087
```

Dividing by ne²/mₑ = 1.785, also in that unit, gives 1/m in 1/mₑ:

```
    0.06423    -0.00864     0.00224
   -0.00864     0.09680    -0.00187
    0.00224    -0.00187     0.03925
```

Its principal masses are 10 along (−0.24, 0.97, −0.04), 16 along (0.97, 0.25, 0.07) and 26 along (−0.08, 0.02, 1.00). The conductivity mass of grains side by side is their harmonic mean, 15.0 mₑ. The Fermi level lies 0.171 eV from the edge, inside the gap, where one parabolic band of free electrons would hold 3.40×10¹⁶ per cm³. The density-of-states mass is therefore (6.34×10¹⁷/3.40×10¹⁶)^(2/3) = 7.03 mₑ.

With four different tenths of the k-points left out of the fit, though never the two at the edges, the conductivity mass is 15.08, 14.89, 14.98 and 15.38. Its largest change, 0.40 mₑ, is taken as the error from the sampling.

For electrons at 300 K, BoltzTraP2 returned these densities and conductivities, with σ/τ in 10¹⁶ S/(m s):

| Fermi level into the band (eV) | Electrons per cm³ | xx | xy | xz | yy | yz | zz |
| --- | --- | --- | --- | --- | --- | --- | --- |
| −0.228 | 1.09×10¹⁶ | 0.0493 | −0.0003 | 0.0004 | 0.0085 | 0.0002 | 0.0005 |
| −0.208 | 2.36×10¹⁶ | 0.1069 | −0.0007 | 0.0009 | 0.0185 | 0.0003 | 0.0010 |
| −0.188 | 5.11×10¹⁶ | 0.2316 | −0.0015 | 0.0019 | 0.0402 | 0.0008 | 0.0022 |
| −0.168 | 1.11×10¹⁷ | 0.5019 | −0.0032 | 0.0042 | 0.0870 | 0.0016 | 0.0047 |
| −0.148 | 2.40×10¹⁷ | 1.0870 | −0.0068 | 0.0091 | 0.1884 | 0.0035 | 0.0102 |
| −0.128 | 5.19×10¹⁷ | 2.3522 | −0.0149 | 0.0197 | 0.4076 | 0.0077 | 0.0220 |
| −0.108 | 1.12×10¹⁸ | 5.0803 | −0.0324 | 0.0423 | 0.8796 | 0.0166 | 0.0473 |
| −0.088 | 2.41×10¹⁸ | 10.9268 | −0.0709 | 0.0902 | 1.8884 | 0.0357 | 0.1013 |
| −0.068 | 5.15×10¹⁸ | 23.2967 | −0.1567 | 0.1886 | 4.0107 | 0.0761 | 0.2135 |
| −0.048 | 1.08×10¹⁹ | 48.7928 | −0.3517 | 0.3799 | 8.3310 | 0.1593 | 0.4371 |
| −0.028 | 2.21×10¹⁹ | 98.7703 | −0.8014 | 0.7128 | 16.5774 | 0.3219 | 0.8468 |
| −0.008 | 4.26×10¹⁹ | 188.6410 | −1.8141 | 1.1908 | 30.5918 | 0.6080 | 1.4976 |
| +0.012 | 7.64×10¹⁹ | 331.3270 | −3.8627 | 1.7038 | 50.3627 | 1.0313 | 2.3427 |

Between those rows, the 6.3×10¹⁷ electrons per cm³ of a net doping of 10¹⁷ have this σ/τ, in the same unit:

```
    2.8712    -0.0182     0.0240
   -0.0182     0.4975     0.0094
    0.0240     0.0094     0.0268
```

Dividing by ne²/mₑ = 1.785, also in that unit, gives 1/m in 1/mₑ:

```
    1.609    -0.010     0.013
   -0.010     0.279     0.005
    0.013     0.005     0.015
```

Its principal masses are 0.62 along [1 0 0], 3.6 along [0 1 0] and over 30 along [0 0 1]. The conductivity mass of grains side by side is their harmonic mean, 1.58 mₑ. The Fermi level lies 0.123 eV from the edge, inside the gap, where one parabolic band of free electrons would hold 2.13×10¹⁷ per cm³. The density-of-states mass is therefore (6.33×10¹⁷/2.13×10¹⁷)^(2/3) = 2.07 mₑ.

With four different tenths of the k-points left out of the fit, though never the two at the edges, the conductivity mass is 1.575, 1.571, 1.571 and 1.580. Its largest change, 0.0065 mₑ, is taken as the error from the sampling. BoltzTraP2's four fits and sums, for both carriers, took 9 s on 4 CPUs (AMD EPYC).

Hotter carriers reach further from the edge, where a band is no longer a parabola and other valleys begin:

| Carriers | T (K) | Lightest | Middle | Heaviest | Conductivity mass | Density-of-states mass |
| --- | --- | --- | --- | --- | --- | --- |
| holes | 300 | 10.1 | 16.1 | 25.6 | 15.0 | 7.03 |
| holes | 600 | 16.0 | 19.4 | over 30 | 22.3 | 5.15 |
| holes | 900 | 10.3 | 26.8 | over 30 | 20.2 | 4.04 |
| electrons | 300 | 0.622 | 3.59 | over 30 | 1.58 | 2.07 |
| electrons | 600 | 0.734 | 6.88 | over 30 | 1.98 | 1.79 |
| electrons | 900 | 0.905 | 11.6 | over 30 | 2.50 | 1.59 |

### The undoped crystal

A band holds carriers as N = 2(m kT/2πħ²)^(3/2) levels at its edge would, with m the density-of-states mass above. Heat then excites nᵢ = √(N_c N_v) exp(−E_g/2kT) of each kind. The gap is 0.109 + 0.189 = 0.298 eV, with the correction from the dielectric-dependent hybrid of r²SCAN, and is kept at its value for atoms at rest. Hybrids differ in how much exact exchange they mix in, and so in the gap. In the calculation of this polymorph's optics, HSE06 widens it by 0.268 − 0.122 = 0.146 eV. That would multiply nᵢ at 300 K by exp((0.189 − 0.146) eV/2kT), which is about 2.3. That the two agree doesn't bound the gap's error.

| T (K) | N_c (per cm³) | N_v (per cm³) | E_g/2kT | nᵢ (per cm³) | Fermi level above the valence top (eV) |
| --- | --- | --- | --- | --- | --- |
| 300 | 7.47×10¹⁹ | 4.68×10²⁰ | 5.77 | 5.82×10¹⁷ | 0.173 |
| 600 | 1.70×10²⁰ | 8.30×10²⁰ | 2.89 | 2.09×10¹⁹ | 0.190 |
| 900 | 2.62×10²⁰ | 1.06×10²¹ | 1.92 | 7.70×10¹⁹ | 0.203 |

### Limits

A mass's error bar is its largest change when a tenth of the k-points is left out of the fit. That covers the sampling alone, and not the functional or the model. Along [0 1 0] and [0 0 1] the electrons' mass is over 3, so their motion that way would be by hopping, and band transport's values along it aren't to be believed. Heat excites so many carriers across this gap that a net doping of 10¹⁷ means 6.3×10¹⁷ holes or 6.3×10¹⁷ electrons per cm³ at 300 K, and the masses are for those. Spin–orbit coupling is left out of S3, though heavy elements make up much of a band edge in the run that relaxed the cell, so that side's mass is uncertain. No Boltzmann mobility is given. The least direct gap is under 0.5 eV in the r²SCAN+rVV10 run that relaxed the cell, so the lightest mass is probably too small. Whether the crystal can be doped is a question for its defects.

## Thermoelectric transport in Ta3Al5Te12N2 (S3)

The bands are VASP's, in r²SCAN, with a Hubbard U where the polymorph has one.

The values are those of state S3, which stands for the polymorph. The bands, and any rates of scattering, are those of the calculation of the carriers.

### From the bands alone

The Seebeck coefficient S is the mean entropy that a carrier takes with it, over its charge. It depends on how the time between collisions changes with energy, and not on its size, so with few carriers, all of one kind, the bands nearly settle it. Rigid bands are filled to each doping. Two simple models show how much it hangs on the scattering: one time for all carriers, and a rate in proportion to the density of states, as sound waves give. σ/τ is the conductivity for each second of that one time. A mean S is tr(σS)/tr σ, in which each direction counts by its conductivity, so off-diagonal terms can put it outside the three entries shown. The second model's rate can turn the sign of S, which is that model's doing and no prediction. Where heat excites about as many carriers as the doping gives, electrons and holes cancel in S, which then hangs on the gap and on the ratio of their times.

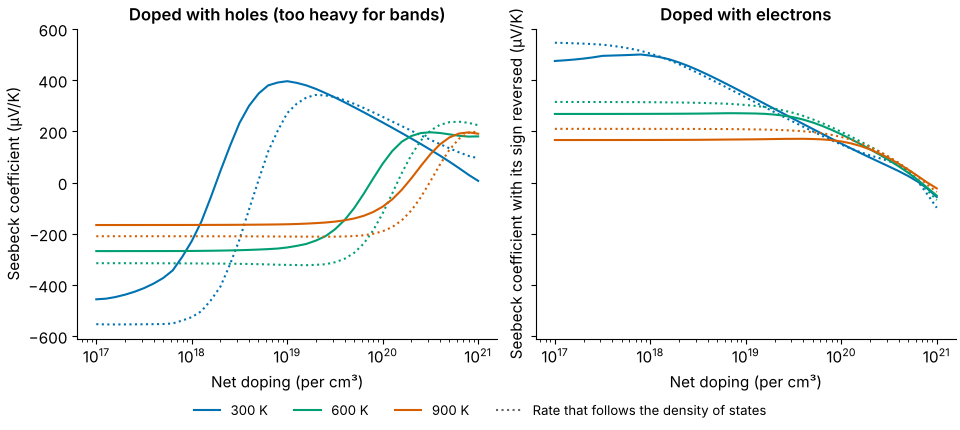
The Seebeck coefficient of Ta3Al5Te12N2 (S3) from its bands alone, for grains side by side. Solid lines give every carrier the same time between collisions, and dotted ones a rate of scattering in proportion to the density of states. Where the carriers are too heavy for bands, the values are only formal.

With holes, which are too heavy for band transport, so that these are formal values, BoltzTraP2's sums give the following, with S in μV/K:

| T (K) | Net doping per cm³ | Fermi level into the band (eV) | S xx | S yy | S zz | Mean S | Mean S in the second model | σ/τ (S/(m s)) |
| --- | --- | --- | --- | --- | --- | --- | --- | --- |
| 300 | 10¹⁷ | −0.171 | −548 | −198 | +373 | −456 | −553 | 1.07×10¹⁶ |
| 300 | 3×10¹⁷ | −0.166 | −537 | −112 | +428 | −416 | −554 | 9.55×10¹⁵ |
| 300 | 10¹⁸ | −0.153 | −458 | +151 | +511 | −229 | −526 | 7.25×10¹⁵ |
| 300 | 3×10¹⁸ | −0.130 | −63 | +422 | +508 | +217 | −249 | 7.80×10¹⁵ |
| 300 | 10¹⁹ | −0.099 | +342 | +423 | +421 | +396 | +271 | 1.94×10¹⁶ |
| 300 | 3×10¹⁹ | −0.070 | +338 | +338 | +328 | +336 | +336 | 5.55×10¹⁶ |
| 300 | 10²⁰ | −0.038 | +244 | +233 | +222 | +234 | +256 | 1.76×10¹⁷ |
| 300 | 3×10²⁰ | −0.004 | +147 | +129 | +119 | +133 | +171 | 4.56×10¹⁷ |
| 300 | 10²¹ | +0.053 | +64 | −25 | −24 | +7 | +95 | 7.80×10¹⁷ |
| 600 | 10¹⁷ | −0.191 | −301 | −95 | +196 | −268 | −315 | 3.16×10¹⁷ |
| 600 | 3×10¹⁷ | −0.191 | −302 | −94 | +197 | −268 | −315 | 3.15×10¹⁷ |
| 600 | 10¹⁸ | −0.190 | −302 | −92 | +200 | −267 | −316 | 3.11×10¹⁷ |
| 600 | 3×10¹⁸ | −0.187 | −302 | −82 | +209 | −264 | −317 | 2.99×10¹⁷ |
| 600 | 10¹⁹ | −0.178 | −300 | −49 | +233 | −254 | −322 | 2.63×10¹⁷ |
| 600 | 3×10¹⁹ | −0.155 | −268 | +52 | +265 | −189 | −313 | 2.01×10¹⁷ |
| 600 | 10²⁰ | −0.104 | −9 | +180 | +236 | +74 | −120 | 1.85×10¹⁷ |
| 600 | 3×10²⁰ | −0.041 | +248 | +141 | +149 | +196 | +196 | 3.67×10¹⁷ |
| 600 | 10²¹ | +0.059 | +250 | +26 | +40 | +180 | +224 | 1.10×10¹⁸ |
| 900 | 10¹⁷ | −0.206 | −183 | −48 | +126 | −166 | −210 | 9.17×10¹⁷ |
| 900 | 3×10¹⁷ | −0.206 | −183 | −48 | +126 | −166 | −210 | 9.16×10¹⁷ |
| 900 | 10¹⁸ | −0.206 | −183 | −47 | +127 | −166 | −210 | 9.13×10¹⁷ |
| 900 | 3×10¹⁸ | −0.205 | −183 | −46 | +129 | −165 | −210 | 9.04×10¹⁷ |
| 900 | 10¹⁹ | −0.200 | −182 | −41 | +135 | −163 | −211 | 8.74×10¹⁷ |
| 900 | 3×10¹⁹ | −0.189 | −175 | −24 | +151 | −154 | −211 | 8.00×10¹⁷ |
| 900 | 10²⁰ | −0.153 | −124 | +37 | +178 | −94 | −190 | 6.39×10¹⁷ |
| 900 | 3×10²⁰ | −0.080 | +96 | +106 | +156 | +101 | −10 | 6.31×10¹⁷ |
| 900 | 10²¹ | +0.053 | +219 | +59 | +66 | +191 | +199 | 1.69×10¹⁸ |

With four different tenths of the k-points left out of the fit, the mean S at 300 K and 10¹⁹ holes per cm³ is +395.5, +395.9, +395.6 and +394.0.

With electrons, BoltzTraP2's sums give the following, with S in μV/K:

| T (K) | Net doping per cm³ | Fermi level into the band (eV) | S xx | S yy | S zz | Mean S | Mean S in the second model | σ/τ (S/(m s)) |
| --- | --- | --- | --- | --- | --- | --- | --- | --- |
| 300 | 10¹⁷ | −0.123 | −547 | −255 | +315 | −475 | −546 | 1.24×10¹⁶ |
| 300 | 3×10¹⁷ | −0.119 | −547 | −317 | +229 | −493 | −539 | 1.43×10¹⁶ |
| 300 | 10¹⁸ | −0.105 | −521 | −399 | −22 | −496 | −504 | 2.31×10¹⁶ |
| 300 | 3×10¹⁸ | −0.082 | −453 | −395 | −281 | −443 | −432 | 5.56×10¹⁶ |
| 300 | 10¹⁹ | −0.050 | −354 | −307 | −278 | −346 | −333 | 1.78×10¹⁷ |
| 300 | 3×10¹⁹ | −0.019 | −261 | −212 | −195 | −253 | −241 | 5.23×10¹⁷ |
| 300 | 10²⁰ | +0.022 | −161 | −98 | −99 | −152 | −148 | 1.64×10¹⁸ |
| 300 | 3×10²⁰ | +0.083 | −74 | +32 | −16 | −67 | −87 | 4.17×10¹⁸ |
| 300 | 10²¹ | +0.276 | +71 | −79 | −65 | +57 | +99 | 4.69×10¹⁸ |
| 600 | 10¹⁷ | −0.107 | −301 | −96 | +196 | −268 | −315 | 3.17×10¹⁷ |
| 600 | 3×10¹⁷ | −0.107 | −301 | −96 | +195 | −268 | −314 | 3.19×10¹⁷ |
| 600 | 10¹⁸ | −0.106 | −301 | −99 | +192 | −268 | −314 | 3.23×10¹⁷ |
| 600 | 3×10¹⁸ | −0.103 | −300 | −106 | +183 | −269 | −311 | 3.37×10¹⁷ |
| 600 | 10¹⁹ | −0.094 | −294 | −128 | +146 | −270 | −303 | 3.88×10¹⁷ |
| 600 | 3×10¹⁹ | −0.070 | −271 | −156 | +34 | −256 | −274 | 5.75×10¹⁷ |
| 600 | 10²⁰ | −0.012 | −195 | −118 | −114 | −188 | −198 | 1.40×10¹⁸ |
| 600 | 3×10²⁰ | +0.074 | −96 | −20 | −118 | −92 | −103 | 3.55×10¹⁸ |
| 600 | 10²¹ | +0.269 | +65 | −97 | −60 | +51 | +69 | 4.42×10¹⁸ |
| 900 | 10¹⁷ | −0.092 | −183 | −48 | +125 | −166 | −210 | 9.18×10¹⁷ |
| 900 | 3×10¹⁷ | −0.092 | −183 | −48 | +125 | −166 | −210 | 9.19×10¹⁷ |
| 900 | 10¹⁸ | −0.092 | −183 | −49 | +125 | −166 | −210 | 9.22×10¹⁷ |
| 900 | 3×10¹⁸ | −0.090 | −184 | −50 | +122 | −167 | −209 | 9.31×10¹⁷ |
| 900 | 10¹⁹ | −0.086 | −184 | −55 | +115 | −168 | −208 | 9.63×10¹⁷ |
| 900 | 3×10¹⁹ | −0.075 | −184 | −67 | +92 | −171 | −203 | 1.07×10¹⁸ |
| 900 | 10²⁰ | −0.035 | −168 | −87 | +2 | −161 | −178 | 1.51×10¹⁸ |
| 900 | 3×10²⁰ | +0.056 | −101 | −69 | −120 | −99 | −105 | 2.96×10¹⁸ |
| 900 | 10²¹ | +0.260 | +36 | −107 | −66 | +23 | +37 | 4.15×10¹⁸ |

With four different tenths of the k-points left out of the fit, the mean S at 300 K and 10¹⁹ electrons per cm³ is −346.1, −346.3, −346.1 and −346.9.

### Limits

The error bar on a Seebeck coefficient from the bands alone is its largest change when a tenth of the k-points is left out of the fit. That covers the sampling alone, and not the functional or the model. Along [0 1 0] and [0 0 1] the electrons' mass is over 3, so their motion that way would be by hopping, and band transport's values along it aren't to be believed. Heat excites so many carriers across this gap that a net doping of 10¹⁷ means 6.3×10¹⁷ holes or 6.3×10¹⁷ electrons per cm³ at 300 K, and the masses are for those. Spin–orbit coupling is left out of S3, though heavy elements make up much of a band edge in the run that relaxed the cell, so that side's mass is uncertain. No power factor is given. The least direct gap is under 0.5 eV in the r²SCAN+rVV10 run that relaxed the cell, so the lightest mass is probably too small. The holes are so heavy that they may hop, and the Seebeck coefficient of a band then doesn't apply. The bands are taken as rigid, and as they are at 0 K. Whether the crystal can be doped so far, or survives these temperatures, isn't decided here.
